# Simulated properties of LiInAgAuI6, polymorph S97

The nominal charges in LiInAgAuI6 are Li +1, In +3, Ag +1, Au +1 and I -1. A structure search gave the polymorphs and their orderings their names. “The learned potential” is the interatomic potential of that search. These logs supplement a report on the compound, whose other calculations supply the inputs that aren't derived here.

S97, an ordered state, as relaxed in r²SCAN+rVV10 with no U, in fractional coordinates:
P1; a 5.990, b 19.326, c 21.641, α 115.8, β 97.1, γ 90.5
Li 0.504 0.073 0.003
Li 0.519 0.400 0.999
Li 0.834 0.078 0.673
Li 0.839 0.400 0.663
Li 0.167 0.059 0.337
Li 0.147 0.412 0.333
In 0.994 0.912 0.007
In 0.009 0.236 0.002
In 0.330 0.914 0.674
In 0.336 0.238 0.668
In 0.663 0.906 0.338
In 0.160 0.234 0.332
Ag 0.469 0.580 0.997
Ag 0.463 0.739 0.004
Ag 0.916 0.581 0.661
Ag 0.789 0.739 0.672
Ag 0.258 0.585 0.333
Ag 0.135 0.738 0.342
Au 0.030 0.498 0.000
Au 0.033 0.652 0.994
Au 0.325 0.496 0.658
Au 0.354 0.655 0.663
Au 0.673 0.503 0.335
Au 0.697 0.658 0.336
I 0.126 0.039 0.761
I 0.231 0.606 0.885
I 0.682 0.444 0.905
I 0.285 0.875 0.095
I 0.865 0.941 0.247
I 0.801 0.360 0.088
I 0.358 0.532 0.100
I 0.709 0.114 0.915
I 0.378 0.780 0.251
I 0.627 0.204 0.758
I 0.796 0.707 0.095
I 0.209 0.277 0.914
I 0.469 0.032 0.427
I 0.578 0.602 0.559
I 0.996 0.426 0.560
I 0.627 0.880 0.762
I 0.206 0.949 0.918
I 0.133 0.365 0.754
I 0.676 0.538 0.752
I 0.040 0.115 0.583
I 0.711 0.786 0.919
I 0.953 0.188 0.416
I 0.140 0.723 0.769
I 0.540 0.275 0.579
I 0.785 0.036 0.093
I 0.913 0.601 0.230
I 0.353 0.431 0.234
I 0.967 0.878 0.429
I 0.542 0.952 0.586
I 0.450 0.361 0.412
I 0.021 0.550 0.430
I 0.374 0.108 0.252
I 0.048 0.788 0.587
I 0.296 0.197 0.090
I 0.484 0.727 0.442
I 0.862 0.279 0.253
Li has 4 I at 2.72–2.81 Å; In has 4 I at 2.74–2.75 Å; Ag has 4 I at 2.82–2.98 Å; Au has 2 I at 2.58–2.59 Å.
By those neighbours, no two Li share an anion; no two In share an anion; the Ag polyhedra share edges with one another and form isolated groups; no two Au share an anion. All the bonds between cations and anions together form sheets.

A calculation below may use another cell or other axes, or relax the structure again.

## Charges and bonding of LiInAgAuI6 in polymorph S97

It is one ordered structure, in space group P1.

Bader's analysis divides space at the surfaces across which the electron density has no gradient, so that each nucleus has a basin. The basins were found in the density of all electrons, rebuilt from the projector-augmented waves, with the weights of Yu and Trinkle in critic2. The smooth valence density was then added up in them, since a grid can't resolve the cusps at the nuclei.

The cell has 60 atoms, and these vectors in Å, which fix the axes x, y and z and all fractional coordinates: a₁ = (5.9900, -0.0017, -0.0003); a₂ = (-0.1607, 19.3251, 0.0349); a₃ = (-2.6922, -9.4605, 19.2761). The density is that of r²SCAN+rVV10 in VASP at 600 eV, on a 4×2×2 mesh of k-points, and is tabulated on a grid of 100×324×384 points.

```
       N       E                     dE             d eps       ncg     rms          rms(c)
DAV:   1    -0.147907589379E+04   -0.14791E+04   -0.15811E+01 15360   0.359E+01    0.139E+01
DAV:   2    -0.147850891692E+04    0.56698E+00   -0.74640E+00 16395   0.163E+01    0.798E+00
DAV:   3    -0.147792053853E+04    0.58838E+00   -0.77000E-01 16560   0.924E+00    0.435E+00
DAV:   4    -0.147769616051E+04    0.22438E+00   -0.86171E-01 16560   0.615E+00    0.183E+00
DAV:   5    -0.147771832184E+04   -0.22161E-01   -0.80599E-01 16170   0.355E+00    0.215E+00
DAV:   6    -0.147772177872E+04   -0.34569E-02   -0.12145E-01 16185   0.198E+00    0.205E+00
DAV:   7    -0.147771955925E+04    0.22195E-02   -0.13291E-02 16560   0.752E-01    0.184E+00
DAV:   8    -0.147771227307E+04    0.72862E-02   -0.26523E-02 16320   0.829E-01    0.628E-01
DAV:   9    -0.147771286664E+04   -0.59358E-03   -0.55448E-03 16560   0.389E-01    0.565E-01
DAV:  10    -0.147771299608E+04   -0.12943E-03   -0.14862E-03 14175   0.213E-01    0.467E-01
DAV:  11    -0.147771297686E+04    0.19218E-04   -0.22396E-04 10035   0.130E-01    0.260E-01
DAV:  12    -0.147771327491E+04   -0.29805E-03   -0.16699E-03 15450   0.189E-01    0.173E-01
DAV:  13    -0.147771330168E+04   -0.26775E-04   -0.58299E-04 14040   0.102E-01    0.189E-01
DAV:  14    -0.147771325526E+04    0.46425E-04   -0.10644E-05  6300   0.465E-02    0.133E-01
DAV:  15    -0.147771322256E+04    0.32691E-04   -0.20335E-05  6105   0.575E-02    0.661E-02
DAV:  16    -0.147771323755E+04   -0.14980E-04   -0.53999E-05  7035   0.577E-02
   1 F= -.14777132E+04 E0= -.14777132E+04  d E =-.544427E-13
```

This is critic2's table, with the atoms in order of atomic number. Volumes are in bohr³, each of 0.14818 Å³. The last column has the valence electrons in each basin, and the columns cp, ncp and mult, which label the sites, aren't used. Nor are Pop and Lap, the sums of the whole density and its Laplacian, which the cusps spoil.

```
* Integrated atomic properties
# Integrable properties 1 to 4
# Id   cp   ncp   Name  Z   mult     Volume            Pop             Lap          electrons
  1    1    1      Li   3   --   2.83078348E+01  2.11112191E+00  4.54123019E-02  2.11156401E+00
  2    2    2      Li   3   --   2.85574073E+01  2.10657721E+00 -8.16220572E-01  2.10640404E+00
  3    3    3      Li   3   --   2.84208695E+01  2.11071866E+00 -4.47993494E-01  2.11090388E+00
  4    4    4      Li   3   --   2.83038142E+01  2.10774943E+00  3.32740422E-02  2.10773216E+00
  5    5    5      Li   3   --   2.78994513E+01  2.11229582E+00  5.06512378E-01  2.11228002E+00
  6    6    6      Li   3   --   2.77757835E+01  2.10813147E+00 -1.12265202E+00  2.10851101E+00
  7    7    7      Ag   47  --   1.38954439E+02  7.16166075E+01  6.06308793E+01  1.86476942E+01
  8    8    8      Ag   47  --   1.52169246E+02  4.51208077E+01 -5.32189123E+01  1.86573978E+01
  9    9    9      Ag   47  --   1.38280888E+02  4.50676044E+01  4.45012609E-01  1.86432819E+01
  10   10   10     Ag   47  --   1.52070159E+02  4.51836160E+01 -7.92427045E-01  1.86559796E+01
  11   11   11     Ag   47  --   1.37596375E+02  4.52240755E+01  8.60810560E-01  1.86498147E+01
  12   12   12     Ag   47  --   1.49555112E+02  4.50494956E+01 -9.31132364E-01  1.86632989E+01
  13   13   13     In   49  --   1.49504641E+02  4.61888524E+01  8.07760044E-02  1.18615702E+01
  14   14   14     In   49  --   1.49598890E+02  4.64518530E+01 -1.45711187E-02  1.18590066E+01
  15   15   15     In   49  --   1.49192086E+02  4.69714758E+01  4.83432639E-01  1.18630900E+01
  16   16   16     In   49  --   1.49724555E+02  4.61977791E+01  1.02192187E-02  1.18590750E+01
  17   17   17     In   49  --   1.48814380E+02  4.62352532E+01 -6.56142128E-01  1.18665493E+01
  18   18   18     In   49  --   1.48671120E+02  4.72111860E+01  5.39653282E-02  1.18778893E+01
  19   19   19     I    53  --   3.62280245E+02  5.17264121E+01  1.19143672E+00  7.50665721E+00
  20   20   20     I    53  --   2.80826946E+02  5.16352966E+01  1.34728661E+00  7.14283010E+00
  21   21   21     I    53  --   3.12439655E+02  5.17822684E+01  2.55249370E+00  7.30215924E+00
  22   22   22     I    53  --   3.26471868E+02  5.15545978E+01 -1.03883082E+00  7.35604689E+00
  23   23   23     I    53  --   3.60922284E+02  5.18980576E+01 -1.40444454E+00  7.50950624E+00
  24   24   24     I    53  --   3.52575957E+02  5.31560263E+01  3.09583594E-01  7.50770147E+00
  25   25   25     I    53  --   3.01052464E+02  5.21645277E+01 -5.28030546E+00  7.28506003E+00
  26   26   26     I    53  --   3.63069581E+02  5.24883862E+01  1.28213785E+00  7.51022837E+00
  27   27   27     I    53  --   3.33772953E+02  5.19126637E+01 -1.02443841E+00  7.37821810E+00
  28   28   28     I    53  --   3.64466224E+02  5.32865420E+01 -1.20535336E+00  7.50946542E+00
  29   29   29     I    53  --   2.87803609E+02  5.14210731E+01  1.10706770E+00  7.16035168E+00
  30   30   30     I    53  --   3.60432423E+02  5.30413786E+01 -1.97794733E+00  7.50069063E+00
  31   31   31     I    53  --   3.59202149E+02  5.27761740E+01  1.56469821E+00  7.50632158E+00
  32   32   32     I    53  --   2.76966627E+02  5.36390056E+01  2.63058204E+00  7.14873293E+00
  33   33   33     I    53  --   3.13447243E+02  5.17675745E+01  2.02198498E+00  7.28844355E+00
  34   34   34     I    53  --   3.24377330E+02  5.23223924E+01 -1.53502454E+00  7.35867723E+00
  35   35   35     I    53  --   3.60273325E+02  5.17415701E+01  1.82432699E+00  7.51053286E+00
  36   36   36     I    53  --   3.57896611E+02  5.18690613E+01  6.86646012E-01  7.50500544E+00
  37   37   37     I    53  --   3.05405393E+02  5.16264354E+01 -5.76903442E+00  7.30663502E+00
  38   38   38     I    53  --   3.62824422E+02  5.57057120E+01 -1.96390236E+00  7.51011481E+00
  39   39   39     I    53  --   3.30920691E+02  5.26405625E+01 -1.42554830E+00  7.38075542E+00
  40   40   40     I    53  --   3.65344274E+02  5.24406830E+01  4.22766009E-01  7.50018638E+00
  41   41   41     I    53  --   2.81318203E+02  5.49131117E+01  4.12899140E+00  7.14294020E+00
  42   42   42     I    53  --   3.62694848E+02  5.69138725E+01  1.43330451E+01  7.50048838E+00
  43   43   43     I    53  --   3.66754997E+02  5.17170815E+01  1.40823146E+00  7.50625007E+00
  44   44   44     I    53  --   2.77765308E+02  5.17153853E+01  1.26830791E-02  7.14702506E+00
  45   45   45     I    53  --   3.03144610E+02  5.18267205E+01 -8.22584123E+00  7.28254222E+00
  46   46   46     I    53  --   3.20857994E+02  5.16681958E+01  7.77132525E-01  7.35469648E+00
  47   47   47     I    53  --   3.58285477E+02  5.19210030E+01 -2.00245949E+00  7.51167462E+00
  48   48   48     I    53  --   3.56248789E+02  8.68945983E+01  8.56227655E+00  7.50180878E+00
  49   49   49     I    53  --   3.00073119E+02  5.84823495E+01 -3.42117078E+00  7.30046501E+00
  50   50   50     I    53  --   3.65510495E+02  5.19670330E+01 -1.63289199E+00  7.49895622E+00
  51   51   51     I    53  --   3.27613065E+02  5.18780781E+01 -8.05947092E-01  7.38438136E+00
  52   52   52     I    53  --   3.65263804E+02  5.18157371E+01  2.10308068E+00  7.50469803E+00
  53   53   53     I    53  --   2.79331195E+02  5.13514145E+01 -2.14990741E+00  7.14273728E+00
  54   54   54     I    53  --   3.59339043E+02  5.19775963E+01  4.59627321E-01  7.49700107E+00
  55   55   55     Au   79  --   2.00781981E+02  7.77411093E+01 -8.11657437E+00  1.90472267E+01
  56   56   56     Au   79  --   1.86654039E+02  7.73621261E+01  6.34421117E+00  1.90393436E+01
  57   57   57     Au   79  --   1.99238512E+02  7.51787564E+01  4.31275203E-01  1.90456206E+01
  58   58   58     Au   79  --   1.84798353E+02  7.57256182E+01  2.30004233E+00  1.90423510E+01
  59   59   59     Au   79  --   1.98057580E+02  7.59416319E+01 -1.30702403E+01  1.90592909E+01
  60   60   60     Au   79  --   1.81282192E+02  7.54153737E+01 -9.01988236E-01  1.90441390E+01
------------------------------------------------------------------------------------------------
  Sum                            1.50711829E+04  2.97417839E+03 -2.08260076E-10  5.76000000E+02
```

critic2 took 37.0 s, reading the grids included, with 16 threads (Intel(R) Xeon(R) Processor).

The basins hold 576.000 of the cell's 576 valence electrons, and fill 2233.32 of its 2233.32 Å³. An atom's charge is the valence count that the calculation gives it, less the electrons N in its basin. Its radius is that of a sphere of the basin's volume.

| Site | Atoms | Fractional position | Valence | N | Charge (e) | Volume (Å³) | Radius (Å) |
| --- | --- | --- | --- | --- | --- | --- | --- |
| Li1 | 1 | 0.504 0.073 0.003 | 3 | 2.112 | +0.888 | 4.19 | 1.00 |
| Li2 | 1 | 0.519 0.400 0.999 | 3 | 2.106 | +0.894 | 4.23 | 1.00 |
| Li3 | 1 | 0.834 0.078 0.673 | 3 | 2.111 | +0.889 | 4.21 | 1.00 |
| Li4 | 1 | 0.839 0.400 0.663 | 3 | 2.108 | +0.892 | 4.19 | 1.00 |
| Li5 | 1 | 0.167 0.059 0.337 | 3 | 2.112 | +0.888 | 4.13 | 1.00 |
| Li6 | 1 | 0.147 0.412 0.333 | 3 | 2.108 | +0.892 | 4.12 | 0.99 |
| In1 | 1 | 0.994 0.912 0.007 | 13 | 11.862 | +1.138 | 22.15 | 1.74 |
| In2 | 1 | 0.009 0.236 0.002 | 13 | 11.859 | +1.141 | 22.17 | 1.74 |
| In3 | 1 | 0.330 0.914 0.674 | 13 | 11.863 | +1.137 | 22.11 | 1.74 |
| In4 | 1 | 0.336 0.238 0.668 | 13 | 11.859 | +1.141 | 22.19 | 1.74 |
| In5 | 1 | 0.663 0.906 0.338 | 13 | 11.867 | +1.133 | 22.05 | 1.74 |
| In6 | 1 | 0.160 0.234 0.332 | 13 | 11.878 | +1.122 | 22.03 | 1.74 |
| Ag1 | 1 | 0.469 0.580 0.997 | 19 | 18.648 | +0.352 | 20.59 | 1.70 |
| Ag2 | 1 | 0.463 0.739 0.004 | 19 | 18.657 | +0.343 | 22.55 | 1.75 |
| Ag3 | 1 | 0.915 0.581 0.661 | 19 | 18.643 | +0.357 | 20.49 | 1.70 |
| Ag4 | 1 | 0.789 0.739 0.672 | 19 | 18.656 | +0.344 | 22.53 | 1.75 |
| Ag5 | 1 | 0.258 0.585 0.333 | 19 | 18.650 | +0.350 | 20.39 | 1.69 |
| Ag6 | 1 | 0.135 0.738 0.342 | 19 | 18.663 | +0.337 | 22.16 | 1.74 |
| Au1 | 1 | 0.030 0.498 0.000 | 19 | 19.047 | -0.047 | 29.75 | 1.92 |
| Au2 | 1 | 0.033 0.652 0.994 | 19 | 19.039 | -0.039 | 27.66 | 1.88 |
| Au3 | 1 | 0.325 0.496 0.658 | 19 | 19.046 | -0.046 | 29.52 | 1.92 |
| Au4 | 1 | 0.354 0.655 0.663 | 19 | 19.042 | -0.042 | 27.38 | 1.87 |
| Au5 | 1 | 0.673 0.503 0.335 | 19 | 19.059 | -0.059 | 29.35 | 1.91 |
| Au6 | 1 | 0.697 0.658 0.336 | 19 | 19.044 | -0.044 | 26.86 | 1.86 |
| I1 | 1 | 0.126 0.039 0.761 | 7 | 7.507 | -0.507 | 53.68 | 2.34 |
| I2 | 1 | 0.231 0.606 0.885 | 7 | 7.143 | -0.143 | 41.61 | 2.15 |
| I3 | 1 | 0.682 0.444 0.905 | 7 | 7.302 | -0.302 | 46.30 | 2.23 |
| I4 | 1 | 0.285 0.875 0.095 | 7 | 7.356 | -0.356 | 48.38 | 2.26 |
| I5 | 1 | 0.865 0.941 0.247 | 7 | 7.510 | -0.510 | 53.48 | 2.34 |
| I6 | 1 | 0.801 0.360 0.088 | 7 | 7.508 | -0.508 | 52.25 | 2.32 |
| I7 | 1 | 0.358 0.532 0.100 | 7 | 7.285 | -0.285 | 44.61 | 2.20 |
| I8 | 1 | 0.709 0.114 0.915 | 7 | 7.510 | -0.510 | 53.80 | 2.34 |
| I9 | 1 | 0.378 0.780 0.251 | 7 | 7.378 | -0.378 | 49.46 | 2.28 |
| I10 | 1 | 0.627 0.204 0.758 | 7 | 7.510 | -0.510 | 54.01 | 2.34 |
| I11 | 1 | 0.796 0.707 0.095 | 7 | 7.160 | -0.160 | 42.65 | 2.17 |
| I12 | 1 | 0.209 0.277 0.914 | 7 | 7.501 | -0.501 | 53.41 | 2.34 |
| I13 | 1 | 0.469 0.032 0.427 | 7 | 7.506 | -0.506 | 53.23 | 2.33 |
| I14 | 1 | 0.578 0.602 0.559 | 7 | 7.149 | -0.149 | 41.04 | 2.14 |
| I15 | 1 | 0.996 0.426 0.560 | 7 | 7.288 | -0.288 | 46.45 | 2.23 |
| I16 | 1 | 0.627 0.880 0.762 | 7 | 7.359 | -0.359 | 48.07 | 2.26 |
| I17 | 1 | 0.206 0.949 0.918 | 7 | 7.511 | -0.511 | 53.39 | 2.34 |
| I18 | 1 | 0.133 0.365 0.754 | 7 | 7.505 | -0.505 | 53.03 | 2.33 |
| I19 | 1 | 0.676 0.538 0.752 | 7 | 7.307 | -0.307 | 45.26 | 2.21 |
| I20 | 1 | 0.040 0.115 0.583 | 7 | 7.510 | -0.510 | 53.76 | 2.34 |
| I21 | 1 | 0.711 0.786 0.919 | 7 | 7.381 | -0.381 | 49.04 | 2.27 |
| I22 | 1 | 0.953 0.188 0.416 | 7 | 7.500 | -0.500 | 54.14 | 2.35 |
| I23 | 1 | 0.140 0.723 0.769 | 7 | 7.143 | -0.143 | 41.69 | 2.15 |
| I24 | 1 | 0.540 0.275 0.579 | 7 | 7.500 | -0.500 | 53.75 | 2.34 |
| I25 | 1 | 0.785 0.036 0.093 | 7 | 7.506 | -0.506 | 54.35 | 2.35 |
| I26 | 1 | 0.913 0.601 0.230 | 7 | 7.147 | -0.147 | 41.16 | 2.14 |
| I27 | 1 | 0.353 0.431 0.234 | 7 | 7.282 | -0.282 | 44.92 | 2.21 |
| I28 | 1 | 0.967 0.878 0.429 | 7 | 7.355 | -0.355 | 47.55 | 2.25 |
| I29 | 1 | 0.542 0.952 0.586 | 7 | 7.512 | -0.512 | 53.09 | 2.33 |
| I30 | 1 | 0.450 0.361 0.412 | 7 | 7.502 | -0.502 | 52.79 | 2.33 |
| I31 | 1 | 0.021 0.550 0.430 | 7 | 7.301 | -0.301 | 44.47 | 2.20 |
| I32 | 1 | 0.374 0.108 0.252 | 7 | 7.499 | -0.499 | 54.16 | 2.35 |
| I33 | 1 | 0.048 0.788 0.587 | 7 | 7.384 | -0.384 | 48.55 | 2.26 |
| I34 | 1 | 0.296 0.197 0.090 | 7 | 7.505 | -0.505 | 54.13 | 2.35 |
| I35 | 1 | 0.484 0.727 0.442 | 7 | 7.143 | -0.143 | 41.39 | 2.15 |
| I36 | 1 | 0.862 0.279 0.253 | 7 | 7.497 | -0.497 | 53.25 | 2.33 |

For an error bar the charges were found again in r²SCAN with lighter settings: 500 eV, a 2×1×1 mesh, a grid of 90×270×300 points and no rVV10.

```
* Integrated atomic properties
# Integrable properties 1 to 4
# Id   cp   ncp   Name  Z   mult     Volume            Pop             Lap          electrons
  1    1    1      Li   3   --   2.84842063E+01  2.11236061E+00  1.15076167E-01  2.11242856E+00
  2    2    2      Li   3   --   2.86835852E+01  2.10688585E+00  1.75913017E-01  2.10653370E+00
  3    3    3      Li   3   --   2.85807040E+01  2.11442541E+00  2.98670382E-01  2.11148568E+00
  4    4    4      Li   3   --   2.84293904E+01  2.10827181E+00 -2.78303048E-01  2.10801061E+00
  5    5    5      Li   3   --   2.81169394E+01  2.11800980E+00  5.77282360E-02  2.11341815E+00
  6    6    6      Li   3   --   2.79477125E+01  2.10971510E+00  1.36364494E+00  2.10903753E+00
  7    7    7      Ag   47  --   1.39543178E+02  4.49878613E+01 -1.71877882E+00  1.86486608E+01
  8    8    8      Ag   47  --   1.52405007E+02  4.50153619E+01 -4.18697791E-01  1.86560074E+01
  9    9    9      Ag   47  --   1.38944520E+02  4.49635626E+01 -1.22337015E+00  1.86448917E+01
  10   10   10     Ag   47  --   1.52425777E+02  4.62492410E+01  1.10421443E+00  1.86548139E+01
  11   11   11     Ag   47  --   1.38257252E+02  4.65408682E+01 -4.59636379E-01  1.86514001E+01
  12   12   12     Ag   47  --   1.49906041E+02  4.49899939E+01 -4.57797107E-01  1.86622223E+01
  13   13   13     In   49  --   1.49040004E+02  4.61793485E+01  1.44972853E-01  1.18579994E+01
  14   14   14     In   49  --   1.49155140E+02  4.66553209E+01 -2.81232345E-01  1.18557573E+01
  15   15   15     In   49  --   1.48745253E+02  4.66752229E+01 -1.53033072E-01  1.18596440E+01
  16   16   16     In   49  --   1.49291636E+02  4.61388423E+01  4.83863760E-01  1.18558529E+01
  17   17   17     In   49  --   1.48278854E+02  4.60015613E+01  9.96937533E-01  1.18627592E+01
  18   18   18     In   49  --   1.48360197E+02  4.61272669E+01 -2.28664846E-01  1.18756876E+01
  19   19   19     I    53  --   3.62421658E+02  5.14918190E+01  1.85624509E+00  7.50760708E+00
  20   20   20     I    53  --   2.79621939E+02  5.11441954E+01  2.58369017E+00  7.13982386E+00
  21   21   21     I    53  --   3.12224209E+02  5.12354894E+01  6.92485003E-01  7.30373188E+00
  22   22   22     I    53  --   3.26456612E+02  5.14573781E+01  3.66076462E+00  7.35733342E+00
  23   23   23     I    53  --   3.61004468E+02  6.68218919E+01  6.82827960E+00  7.51081175E+00
  24   24   24     I    53  --   3.52673154E+02  5.19587661E+01  2.40694236E+00  7.50854167E+00
  25   25   25     I    53  --   3.00319368E+02  5.16355834E+01  2.72806928E+00  7.28426019E+00
  26   26   26     I    53  --   3.63053874E+02  5.18215844E+01 -9.62805563E-01  7.51044207E+00
  27   27   27     I    53  --   3.33779783E+02  5.16885265E+01  3.05253477E+00  7.37926425E+00
  28   28   28     I    53  --   3.64510000E+02  5.16813458E+01  1.28191468E+00  7.51005980E+00
  29   29   29     I    53  --   2.87342064E+02  5.12625990E+01  5.25813090E+00  7.16250498E+00
  30   30   30     I    53  --   3.60443565E+02  5.17713540E+01 -4.63503973E-01  7.50173284E+00
  31   31   31     I    53  --   3.59334425E+02  5.18698371E+01  8.68889030E-02  7.50729851E+00
  32   32   32     I    53  --   2.76091654E+02  5.16470084E+01 -9.08289493E+00  7.14792110E+00
  33   33   33     I    53  --   3.12880636E+02  5.21539676E+01 -5.15343932E-01  7.28788922E+00
  34   34   34     I    53  --   3.24428502E+02  5.13422074E+01  5.51464770E-01  7.36000633E+00
  35   35   35     I    53  --   3.60310115E+02  5.12722901E+01 -1.69980402E+00  7.51176453E+00
  36   36   36     I    53  --   3.57778106E+02  5.19335903E+01  2.60117857E+00  7.50541454E+00
  37   37   37     I    53  --   3.05312965E+02  5.16509044E+01 -7.03797813E-01  7.30838832E+00
  38   38   38     I    53  --   3.62830623E+02  5.24619588E+01  2.11166924E+00  7.51041895E+00
  39   39   39     I    53  --   3.31125798E+02  5.17782865E+01  4.53583956E+00  7.38218173E+00
  40   40   40     I    53  --   3.65226385E+02  5.46879553E+01 -1.80990310E+00  7.50070947E+00
  41   41   41     I    53  --   2.80500038E+02  5.10091926E+01 -2.51529179E+00  7.14268856E+00
  42   42   42     I    53  --   3.62857830E+02  5.14764120E+01 -2.07833106E-01  7.50164302E+00
  43   43   43     I    53  --   3.66890064E+02  5.16042910E+01 -6.77200412E+00  7.50710996E+00
  44   44   44     I    53  --   2.77045090E+02  5.15671267E+01 -5.76010938E+00  7.14654010E+00
  45   45   45     I    53  --   3.02482610E+02  5.16950064E+01 -1.53147314E+00  7.28173096E+00
  46   46   46     I    53  --   3.20989672E+02  5.60945472E+01  1.58038458E+00  7.35621715E+00
  47   47   47     I    53  --   3.58311570E+02  5.36873395E+01 -2.61702027E-01  7.51296988E+00
  48   48   48     I    53  --   3.56169700E+02  5.11978736E+01 -5.06713968E-01  7.50181946E+00
  49   49   49     I    53  --   2.99808461E+02  5.18275149E+01  9.55371843E-01  7.30200739E+00
  50   50   50     I    53  --   3.65443648E+02  5.15257972E+01 -1.76672577E+00  7.49913717E+00
  51   51   51     I    53  --   3.27640082E+02  5.13322630E+01 -7.44373387E-01  7.38543919E+00
  52   52   52     I    53  --   3.65272793E+02  5.17824598E+01  2.53581818E+00  7.50531000E+00
  53   53   53     I    53  --   2.78663670E+02  5.10913992E+01  8.65511857E+00  7.14245892E+00
  54   54   54     I    53  --   3.59447418E+02  5.13014320E+01 -1.67187977E+00  7.49739155E+00
  55   55   55     Au   79  --   2.01611020E+02  7.61116177E+01 -1.18473704E+01  1.90467925E+01
  56   56   56     Au   79  --   1.87653606E+02  8.22252678E+01  1.50854365E+00  1.90385952E+01
  57   57   57     Au   79  --   1.99976394E+02  7.41625677E+01 -6.14334020E+00  1.90448264E+01
  58   58   58     Au   79  --   1.85727350E+02  8.43540975E+01  2.97941962E+00  1.90414130E+01
  59   59   59     Au   79  --   1.98782296E+02  7.32136156E+01 -8.47515723E+00  1.90579418E+01
  60   60   60     Au   79  --   1.82144323E+02  7.81622163E+01  5.46976587E+00  1.90432497E+01
------------------------------------------------------------------------------------------------
  Sum                            1.50711829E+04  2.91338470E+03 -6.15507645E-12  5.75999999E+02
```

critic2 took 20.6 s, reading the grids included, with 16 threads (Intel(R) Xeon(R) Processor).

The error bar is the size of the change in each element's mean. It covers the settings, but neither the functional nor the choice of how to divide space.

| Element | First run (e) | Lighter settings (e) | ± |
| --- | --- | --- | --- |
| Li | +0.890 | +0.890 | 0.001 |
| In | +1.135 | +1.139 | 0.003 |
| Ag | +0.347 | +0.347 | 0.000 |
| Au | -0.046 | -0.045 | 0.001 |
| I | -0.388 | -0.388 | 0.001 |

Hirshfeld's rule divides space otherwise. It shares the density at each point among the atoms in proportion to their free, neutral densities, and usually gives smaller charges. Here it was applied to the smooth valence density of the first run.

```
* Integrated atomic properties
# Integrable properties 1 to 4
# Id   cp   ncp   Name  Z   mult     Volume            Pop             Lap          electrons
  1    1    1      Li   3   --   1.57510512E+02  2.94978526E+00  1.36343342E+00  2.90935105E+00
  2    2    2      Li   3   --   1.42573447E+02  2.96115019E+00  1.49292798E+00  2.92201400E+00
  3    3    3      Li   3   --   1.57374322E+02  2.94890215E+00  1.36788595E+00  2.90850958E+00
  4    4    4      Li   3   --   1.42482585E+02  2.96341993E+00  1.49144013E+00  2.92378176E+00
  5    5    5      Li   3   --   1.51796282E+02  2.95493282E+00  1.36921811E+00  2.91268233E+00
  6    6    6      Li   3   --   1.34058593E+02  2.97068273E+00  1.53955215E+00  2.93018991E+00
  7    7    7      Ag   47  --   1.60717344E+02  7.18582321E+01 -8.53329899E-02  1.88695939E+01
  8    8    8      Ag   47  --   1.76634887E+02  4.53577648E+01 -1.66404962E-01  1.88726377E+01
  9    9    9      Ag   47  --   1.59735662E+02  4.53139052E+01 -9.92770705E-02  1.88701538E+01
  10   10   10     Ag   47  --   1.76295362E+02  4.54211542E+01 -1.60559197E-01  1.88717347E+01
  11   11   11     Ag   47  --   1.57703439E+02  4.54616107E+01 -1.14189152E-01  1.88682245E+01
  12   12   12     Ag   47  --   1.72829922E+02  4.52827927E+01 -1.78064729E-01  1.88744608E+01
  13   13   13     In   49  --   2.40300261E+02  4.70283275E+01  7.68477181E-01  1.26674347E+01
  14   14   14     In   49  --   2.39105662E+02  4.72779650E+01  7.10776720E-01  1.26518856E+01
  15   15   15     In   49  --   2.39380821E+02  4.78121073E+01  7.65757208E-01  1.26699586E+01
  16   16   16     In   49  --   2.39655349E+02  4.70234009E+01  7.13552882E-01  1.26515328E+01
  17   17   17     In   49  --   2.37265913E+02  4.70724870E+01  7.53272041E-01  1.26701310E+01
  18   18   18     In   49  --   2.37865555E+02  4.80286710E+01  6.78273647E-01  1.26642168E+01
  19   19   19     I    53  --   3.08148208E+02  5.13154366E+01 -5.08679445E-01  7.11389780E+00
  20   20   20     I    53  --   2.69694094E+02  5.15455720E+01  3.66803082E-01  7.07318289E+00
  21   21   21     I    53  --   2.83500513E+02  5.15476419E+01  4.56394026E-02  7.09172824E+00
  22   22   22     I    53  --   2.96749443E+02  5.12826825E+01 -1.37035579E-01  7.09905155E+00
  23   23   23     I    53  --   3.08507915E+02  5.14875730E+01 -4.98261235E-01  7.11785195E+00
  24   24   24     I    53  --   3.01291858E+02  5.27465694E+01 -5.00715237E-01  7.11646669E+00
  25   25   25     I    53  --   2.74671740E+02  5.19477310E+01  7.65964095E-02  7.09247207E+00
  26   26   26     I    53  --   3.07795928E+02  5.20712674E+01 -5.19833341E-01  7.11145395E+00
  27   27   27     I    53  --   3.02218459E+02  5.16364190E+01 -1.70818054E-01  7.11543162E+00
  28   28   28     I    53  --   3.09788824E+02  5.28701958E+01 -5.19942256E-01  7.11168024E+00
  29   29   29     I    53  --   2.78168160E+02  5.13208990E+01  3.69450013E-01  7.08030395E+00
  30   30   30     I    53  --   3.07677211E+02  5.26326655E+01 -5.03293479E-01  7.11010336E+00
  31   31   31     I    53  --   3.05983780E+02  5.23599026E+01 -5.09460285E-01  7.10906616E+00
  32   32   32     I    53  --   2.66356576E+02  5.35404720E+01  3.70150585E-01  7.07059606E+00
  33   33   33     I    53  --   2.85289833E+02  5.15427234E+01  5.10111028E-02  7.08808374E+00
  34   34   34     I    53  --   2.95055436E+02  5.20501729E+01 -1.37935816E-01  7.10132541E+00
  35   35   35     I    53  --   3.07584179E+02  5.13327109E+01 -5.04007254E-01  7.12002493E+00
  36   36   36     I    53  --   3.05627323E+02  5.14592409E+01 -5.01022938E-01  7.11322096E+00
  37   37   37     I    53  --   2.77612174E+02  5.13958369E+01  5.48672086E-02  7.09980378E+00
  38   38   38     I    53  --   3.08022251E+02  5.52893244E+01 -5.21698718E-01  7.11215949E+00
  39   39   39     I    53  --   3.00042071E+02  5.23660569E+01 -1.67181319E-01  7.11974749E+00
  40   40   40     I    53  --   3.14660168E+02  5.20343032E+01 -4.89283202E-01  7.11194265E+00
  41   41   41     I    53  --   2.72174936E+02  5.48232233E+01  3.86558715E-01  7.07357509E+00
  42   42   42     I    53  --   3.10666351E+02  5.65062620E+01 -5.01329923E-01  7.11130911E+00
  43   43   43     I    53  --   3.12640745E+02  5.13050488E+01 -5.08505891E-01  7.11263906E+00
  44   44   44     I    53  --   2.67359299E+02  5.16194712E+01  3.70633419E-01  7.07134637E+00
  45   45   45     I    53  --   2.76661709E+02  5.16037373E+01  5.73792877E-02  7.08449256E+00
  46   46   46     I    53  --   2.92172870E+02  5.13963575E+01 -1.31412566E-01  7.09800451E+00
  47   47   47     I    53  --   3.05817954E+02  5.15125070E+01 -5.01212520E-01  7.12147410E+00
  48   48   48     I    53  --   3.08697227E+02  8.64940193E+01 -5.17080847E-01  7.11884130E+00
  49   49   49     I    53  --   2.73756797E+02  5.82548274E+01  5.26890583E-02  7.09722114E+00
  50   50   50     I    53  --   3.14496598E+02  5.15619915E+01 -4.88709933E-01  7.11175541E+00
  51   51   51     I    53  --   2.96477593E+02  5.16027260E+01 -1.76532554E-01  7.12216656E+00
  52   52   52     I    53  --   3.11424645E+02  5.14013131E+01 -5.13260931E-01  7.10892292E+00
  53   53   53     I    53  --   2.70426249E+02  5.12630916E+01  3.86605068E-01  7.07484631E+00
  54   54   54     I    53  --   3.11214613E+02  5.15768474E+01 -4.72039923E-01  7.11409963E+00
  55   55   55     Au   79  --   1.91702918E+02  7.76382949E+01 -8.73338094E-01  1.89248361E+01
  56   56   56     Au   79  --   1.82341231E+02  7.72820098E+01 -7.24472195E-01  1.89398641E+01
  57   57   57     Au   79  --   1.90603391E+02  7.50739388E+01 -8.62885900E-01  1.89214700E+01
  58   58   58     Au   79  --   1.80222336E+02  7.56439690E+01 -7.19446951E-01  1.89412788E+01
  59   59   59     Au   79  --   1.87619785E+02  7.58231606E+01 -8.93975433E-01  1.89214333E+01
  60   60   60     Au   79  --   1.76973625E+02  7.53329092E+01 -7.25750865E-01  1.89423350E+01
------------------------------------------------------------------------------------------------
  Sum                            1.50711829E+04  2.97417839E+03 -1.02171543E-08  5.76000000E+02
```

critic2 took 57.1 s, reading the grids included, with 16 threads (Intel(R) Xeon(R) Processor).

| Element | Valence | Mean N | Hirshfeld charge (e) | Bader charge (e) |
| --- | --- | --- | --- | --- |
| Li | 3 | 2.918 | +0.082 | +0.890 |
| In | 13 | 12.663 | +0.337 | +1.135 |
| Ag | 19 | 18.871 | +0.129 | +0.347 |
| Au | 19 | 18.932 | +0.068 | -0.046 |
| I | 7 | 7.103 | -0.103 | -0.388 |

The nominal charges are oxidation states that were assumed with the composition, and not calculated, so they need not be this structure's. Against them the mean Bader charges are Li +0.89 for +1 (89%), In +1.14 for +3 (38%), Ag +0.35 for +1 (35%), Au -0.05 for +1 (the opposite sign) and I -0.39 for -1 (39%).

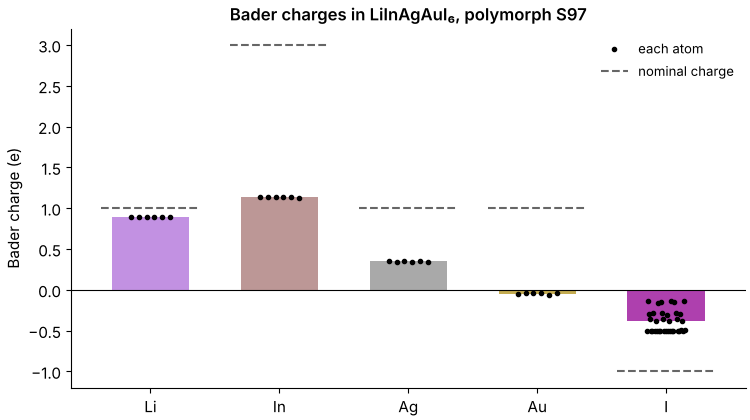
The Bader charge of each atom (dots) and each element's mean (bars), with the assumed nominal charges (dashed).

Neighbours are pairs with no third atom in the sphere that they span, and within 1.2 times either atom's nearest distance, with each distance scaled by the two covalent radii. A contact with under a fifth of the density of the densest one between the same elements is left out, as is one whose line dips twice. Along each pair's straight line the density of all electrons was interpolated, and its least value found. That lies close to the bond critical point of an unbent bond. It is low where closed shells touch, and higher where electrons are shared. Its place divides the distance into two radii.

| Pair | Distance (Å) | In the cell | Least density (e/Å³) | First radius (Å) | Second radius (Å) |
| --- | --- | --- | --- | --- | --- |
| Au1–I7 | 2.581 | 1 | 0.560 | 1.26 | 1.32 |
| Au5–I27 | 2.581 | 1 | 0.561 | 1.26 | 1.32 |
| Au1–I3 | 2.583 | 1 | 0.560 | 1.27 | 1.32 |
| Au5–I31 | 2.583 | 1 | 0.560 | 1.27 | 1.32 |
| Au3–I15 | 2.584 | 1 | 0.557 | 1.27 | 1.32 |
| Au3–I19 | 2.586 | 1 | 0.557 | 1.27 | 1.32 |
| Au4–I14 | 2.588 | 1 | 0.556 | 1.27 | 1.32 |
| Au6–I26 | 2.590 | 1 | 0.554 | 1.27 | 1.32 |
| Au2–I2 | 2.591 | 1 | 0.552 | 1.27 | 1.32 |
| Au2–I11 | 2.591 | 1 | 0.554 | 1.27 | 1.32 |
| Au4–I23 | 2.593 | 1 | 0.551 | 1.27 | 1.32 |
| Au6–I35 | 2.595 | 1 | 0.549 | 1.27 | 1.32 |
| In3–I33 | 2.740 | 1 | 0.398 | 1.26 | 1.48 |
| In4–I24 | 2.740 | 1 | 0.398 | 1.26 | 1.48 |
| In5–I9 | 2.740 | 1 | 0.399 | 1.26 | 1.48 |
| In6–I32 | 2.742 | 1 | 0.395 | 1.26 | 1.48 |
| In1–I21 | 2.743 | 1 | 0.397 | 1.26 | 1.48 |
| In3–I1 | 2.744 | 1 | 0.395 | 1.26 | 1.48 |
| In6–I36 | 2.744 | 1 | 0.394 | 1.26 | 1.48 |
| In6–I22 | 2.744 | 1 | 0.394 | 1.26 | 1.48 |
| In2–I34 | 2.745 | 1 | 0.394 | 1.26 | 1.48 |
| In2–I6 | 2.745 | 1 | 0.394 | 1.26 | 1.48 |
| In2–I12 | 2.745 | 1 | 0.394 | 1.26 | 1.48 |
| In5–I5 | 2.745 | 1 | 0.394 | 1.26 | 1.48 |
| In5–I13 | 2.745 | 1 | 0.394 | 1.26 | 1.48 |
| In1–I25 | 2.746 | 1 | 0.394 | 1.26 | 1.48 |
| In4–I20 | 2.746 | 1 | 0.393 | 1.26 | 1.48 |
| In2–I8 | 2.747 | 1 | 0.393 | 1.26 | 1.48 |
| In4–I10 | 2.747 | 1 | 0.393 | 1.26 | 1.48 |
| In5–I28 | 2.747 | 1 | 0.394 | 1.26 | 1.48 |
| In6–I30 | 2.747 | 1 | 0.391 | 1.26 | 1.48 |
| In3–I16 | 2.749 | 1 | 0.393 | 1.26 | 1.48 |
| In3–I29 | 2.749 | 1 | 0.391 | 1.26 | 1.48 |
| In1–I4 | 2.750 | 1 | 0.392 | 1.27 | 1.49 |
| In1–I17 | 2.750 | 1 | 0.391 | 1.27 | 1.49 |
| In4–I18 | 2.750 | 1 | 0.391 | 1.27 | 1.49 |
| Ag6–I28 | 2.824 | 1 | 0.308 | 1.30 | 1.52 |
| Ag2–I4 | 2.831 | 1 | 0.304 | 1.30 | 1.53 |
| Ag4–I16 | 2.834 | 1 | 0.302 | 1.30 | 1.53 |
| Ag4–I14 | 2.861 | 1 | 0.287 | 1.34 | 1.52 |
| Ag6–I26 | 2.868 | 1 | 0.284 | 1.35 | 1.52 |
| Ag2–I11 | 2.884 | 1 | 0.279 | 1.33 | 1.56 |
| Ag6–I35 | 2.891 | 1 | 0.275 | 1.33 | 1.56 |
| Ag4–I23 | 2.892 | 1 | 0.274 | 1.33 | 1.56 |
| Ag3–I23 | 2.896 | 1 | 0.272 | 1.36 | 1.53 |
| Ag1–I7 | 2.897 | 1 | 0.269 | 1.33 | 1.56 |
| Ag5–I35 | 2.903 | 1 | 0.269 | 1.36 | 1.54 |
| Ag2–I2 | 2.909 | 1 | 0.263 | 1.37 | 1.54 |
| Ag1–I2 | 2.911 | 1 | 0.263 | 1.37 | 1.54 |
| Ag5–I27 | 2.921 | 1 | 0.259 | 1.34 | 1.58 |
| Ag3–I15 | 2.929 | 1 | 0.255 | 1.35 | 1.58 |
| Ag2–I21 | 2.934 | 1 | 0.250 | 1.35 | 1.58 |
| Ag1–I3 | 2.941 | 1 | 0.250 | 1.35 | 1.59 |
| Ag6–I9 | 2.950 | 1 | 0.243 | 1.36 | 1.59 |
| Ag1–I11 | 2.955 | 1 | 0.244 | 1.36 | 1.60 |
| Ag3–I19 | 2.959 | 1 | 0.242 | 1.36 | 1.60 |
| Ag3–I14 | 2.964 | 1 | 0.239 | 1.36 | 1.60 |
| Ag5–I26 | 2.965 | 1 | 0.240 | 1.36 | 1.60 |
| Ag4–I33 | 2.974 | 1 | 0.232 | 1.37 | 1.61 |
| Ag5–I31 | 2.977 | 1 | 0.234 | 1.37 | 1.61 |
| Au5–Au6 | 3.005 | 1 | 0.217 | 1.50 | 1.50 |
| Au1–Au2 | 3.013 | 1 | 0.213 | 1.51 | 1.51 |
| Au3–Au4 | 3.026 | 1 | 0.209 | 1.51 | 1.51 |
| Ag5–Au6 | 2.956 | 1 | 0.205 | 1.42 | 1.54 |
| Ag3–Au3 | 2.957 | 1 | 0.204 | 1.42 | 1.54 |
| Ag3–Au4 | 2.960 | 1 | 0.203 | 1.42 | 1.54 |
| Ag5–Au5 | 2.971 | 1 | 0.199 | 1.43 | 1.54 |
| Ag1–Au2 | 2.976 | 1 | 0.198 | 1.43 | 1.55 |
| Ag6–Au6 | 2.993 | 1 | 0.192 | 1.44 | 1.56 |
| Ag2–Au2 | 2.998 | 1 | 0.191 | 1.44 | 1.56 |
| Ag4–Au4 | 3.007 | 1 | 0.187 | 1.44 | 1.56 |
| Ag1–Au1 | 3.069 | 1 | 0.168 | 1.47 | 1.60 |
| Ag5–Ag6 | 2.986 | 1 | 0.163 | 1.49 | 1.49 |
| Ag1–Ag2 | 3.005 | 1 | 0.157 | 1.50 | 1.50 |
| Ag3–Ag4 | 3.073 | 1 | 0.140 | 1.54 | 1.54 |
| Li5–I13 | 2.723 | 1 | 0.101 | 0.84 | 1.88 |
| Li5–I5 | 2.729 | 1 | 0.100 | 0.85 | 1.88 |
| Li1–I34 | 2.749 | 1 | 0.096 | 0.85 | 1.90 |
| Li1–I17 | 2.752 | 1 | 0.095 | 0.85 | 1.90 |
| Li1–I25 | 2.755 | 1 | 0.095 | 0.85 | 1.90 |
| Li3–I29 | 2.755 | 1 | 0.094 | 0.85 | 1.90 |
| Li3–I10 | 2.755 | 1 | 0.095 | 0.85 | 1.90 |
| Li6–I27 | 2.761 | 1 | 0.094 | 0.86 | 1.91 |
| Li3–I20 | 2.762 | 1 | 0.093 | 0.86 | 1.91 |
| Li6–I31 | 2.762 | 1 | 0.093 | 0.86 | 1.91 |
| Li1–I8 | 2.767 | 1 | 0.092 | 0.86 | 1.91 |
| Li4–I24 | 2.768 | 1 | 0.092 | 0.86 | 1.91 |
| Li3–I1 | 2.771 | 1 | 0.091 | 0.86 | 1.91 |
| Li2–I6 | 2.772 | 1 | 0.091 | 0.86 | 1.91 |
| Li4–I15 | 2.773 | 1 | 0.092 | 0.86 | 1.91 |
| Li5–I22 | 2.775 | 1 | 0.093 | 0.86 | 1.91 |
| Li4–I18 | 2.780 | 1 | 0.089 | 0.86 | 1.92 |
| Li2–I12 | 2.786 | 1 | 0.088 | 0.86 | 1.92 |
| Li2–I3 | 2.793 | 1 | 0.089 | 0.87 | 1.93 |
| Li5–I32 | 2.794 | 1 | 0.089 | 0.87 | 1.93 |
| Li6–I36 | 2.796 | 1 | 0.089 | 0.87 | 1.93 |
| Li4–I19 | 2.797 | 1 | 0.087 | 0.87 | 1.93 |
| Li6–I30 | 2.806 | 1 | 0.086 | 0.87 | 1.94 |
| Li2–I7 | 2.810 | 1 | 0.085 | 0.87 | 1.94 |

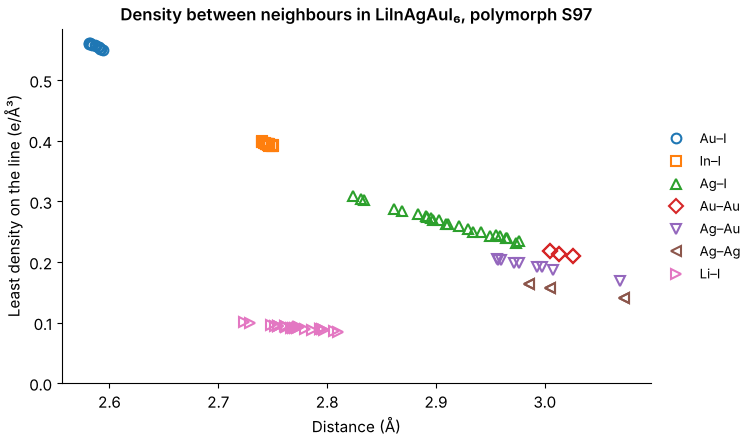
The least electron density on the straight line between each pair of neighbours, against their distance.

This is the density in e/Å³ along the densest contact of each pair of elements, against the share of the way from the first atom to the second.

| Share | Au–I, 2.58 Å | In–I, 2.74 Å | Ag–I, 2.82 Å | Au–Au, 3.00 Å | Ag–Au, 2.96 Å | Ag–Ag, 2.99 Å | Li–I, 2.72 Å |
| --- | --- | --- | --- | --- | --- | --- | --- |
| 0.15 | 27.7 | 19.7 | 15.6 | 16.9 | 14.3 | 14.1 | 1.31 |
| 0.20 | 11.4 | 9.03 | 7.88 | 7.05 | 6.7 | 6.46 | 0.388 |
| 0.25 | 5.22 | 3.45 | 3.27 | 2.98 | 2.67 | 2.55 | 0.147 |
| 0.30 | 2.42 | 1.39 | 1.37 | 1.33 | 1.11 | 1.06 | 0.102 |
| 0.35 | 1.24 | 0.684 | 0.652 | 0.656 | 0.521 | 0.491 | 0.114 |
| 0.40 | 0.762 | 0.454 | 0.386 | 0.369 | 0.296 | 0.272 | 0.151 |
| 0.45 | 0.592 | 0.399 | 0.311 | 0.25 | 0.216 | 0.186 | 0.21 |
| 0.50 | 0.563 | 0.422 | 0.326 | 0.217 | 0.209 | 0.163 | 0.297 |
| 0.55 | 0.617 | 0.496 | 0.403 | 0.25 | 0.26 | 0.188 | 0.42 |
| 0.60 | 0.745 | 0.626 | 0.543 | 0.368 | 0.393 | 0.275 | 0.596 |
| 0.65 | 0.987 | 0.839 | 0.768 | 0.655 | 0.701 | 0.495 | 0.857 |
| 0.70 | 1.58 | 1.28 | 1.18 | 1.33 | 1.42 | 1.06 | 1.35 |
| 0.75 | 3.55 | 2.66 | 2.35 | 2.98 | 3.18 | 2.55 | 2.78 |
| 0.80 | 10.5 | 7.94 | 6.87 | 7.05 | 7.49 | 6.45 | 8.16 |
| 0.85 | 28.2 | 24.2 | 22.1 | 16.9 | 17.8 | 14.1 | 24.6 |

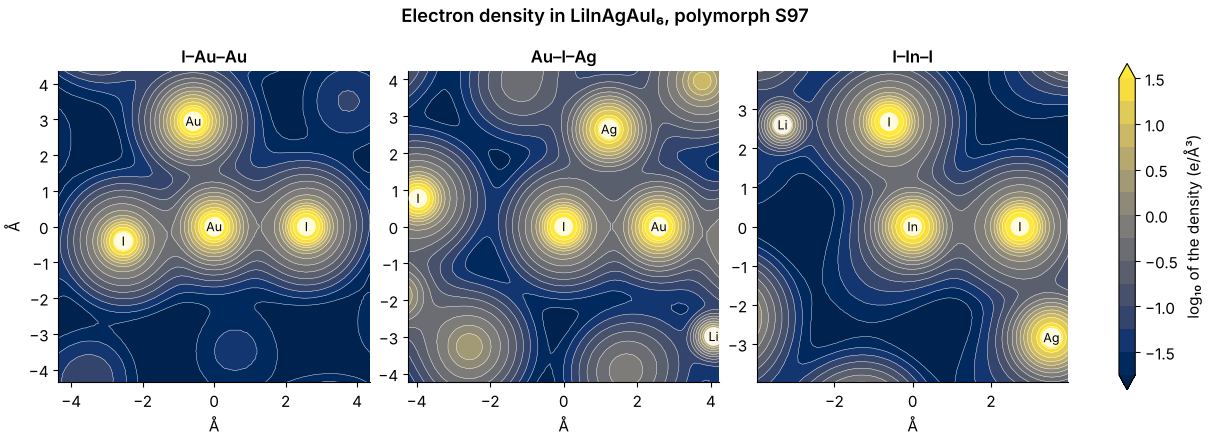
The density of all electrons in planes through I–Au–Au, Au–I–Ag and I–In–I, with contours a quarter of a decade apart. Atoms within 0.35 Å of a plane are labelled.

The electron localisation function, ELF, is near 1 where electrons pair, 0.5 in a uniform gas, and near 0 between closed shells. It was found from the smooth valence orbitals on a grid of 36×120×140 points, so it is only qualitative near a nucleus, and means nothing inside the cores. These are its values along the same lines.

| Share | Au–I | In–I | Ag–I | Au–Au | Ag–Au | Ag–Ag | Li–I |
| --- | --- | --- | --- | --- | --- | --- | --- |
| 0.25 | 0.54 | 0.16 | 0.54 | 0.54 | 0.52 | 0.51 | 0.03 |
| 0.30 | 0.42 | 0.23 | 0.38 | 0.45 | 0.37 | 0.37 | 0.03 |
| 0.35 | 0.30 | 0.22 | 0.22 | 0.35 | 0.23 | 0.24 | 0.19 |
| 0.40 | 0.25 | 0.23 | 0.14 | 0.27 | 0.15 | 0.17 | 0.63 |
| 0.45 | 0.32 | 0.39 | 0.18 | 0.18 | 0.12 | 0.12 | 0.84 |
| 0.50 | 0.50 | 0.63 | 0.38 | 0.14 | 0.14 | 0.10 | 0.89 |
| 0.55 | 0.68 | 0.77 | 0.67 | 0.18 | 0.21 | 0.12 | 0.90 |
| 0.60 | 0.77 | 0.81 | 0.82 | 0.27 | 0.28 | 0.17 | 0.91 |
| 0.65 | 0.80 | 0.82 | 0.87 | 0.35 | 0.35 | 0.25 | 0.91 |
| 0.70 | 0.78 | 0.80 | 0.87 | 0.44 | 0.44 | 0.37 | 0.89 |
| 0.75 | 0.73 | 0.75 | 0.85 | 0.54 | 0.54 | 0.51 | 0.86 |

| Pair | Mean ELF where the density is least |
| --- | --- |
| Au–I | 0.46 |
| In–I | 0.43 |
| Ag–I | 0.19 |
| Au–Au | 0.14 |
| Ag–Au | 0.12 |
| Ag–Ag | 0.10 |
| Li–I | 0.03 |

Its maxima above 0.6 that lie over 0.45 Å from every nucleus mark bonding pairs, lone pairs, or the closed outer shell of an anion or a cation. One this close to a heavy atom can lie inside its core. In a void with almost no density the function is unreliable. Those over 0.5 Å beyond the nearest atom's covalent radius aren't listed. This is the highest beside each site.

| Nearest site | ELF | Fractional position | Distance (Å) | Next nearest | Its distance (Å) |
| --- | --- | --- | --- | --- | --- |
| I16 | 0.92 | 0.750 0.917 0.771 | 0.96 | In3 | 3.06 |
| I28 | 0.92 | 0.861 0.867 0.457 | 1.01 | In5 | 3.09 |
| I4 | 0.92 | 0.167 0.858 0.114 | 0.99 | In1 | 3.02 |
| I35 | 0.92 | 0.500 0.700 0.471 | 0.98 | Ag5 | 3.02 |
| I27 | 0.92 | 0.361 0.450 0.200 | 0.96 | Au5 | 3.02 |
| I26 | 0.92 | 0.889 0.633 0.207 | 0.94 | Ag6 | 2.93 |
| I3 | 0.92 | 0.722 0.450 0.864 | 0.99 | Au1 | 3.02 |
| I23 | 0.92 | 0.139 0.692 0.793 | 0.96 | Ag3 | 2.86 |
| I15 | 0.92 | 0.028 0.433 0.521 | 0.94 | Au3 | 2.99 |
| I36 | 0.92 | 0.722 0.283 0.271 | 0.97 | In6 | 3.13 |
| I19 | 0.92 | 0.667 0.592 0.786 | 0.98 | Au3 | 3.05 |
| I21 | 0.92 | 0.611 0.808 0.893 | 0.99 | In1 | 3.09 |
| I7 | 0.92 | 0.333 0.583 0.136 | 0.99 | Au1 | 3.01 |
| I34 | 0.92 | 0.194 0.183 0.114 | 0.96 | In2 | 3.10 |
| I25 | 0.92 | 0.917 0.075 0.114 | 1.01 | In1 | 3.08 |
| I31 | 0.92 | 0.000 0.600 0.464 | 0.95 | Au5 | 3.03 |
| I32 | 0.92 | 0.528 0.125 0.271 | 0.96 | In6 | 3.07 |
| I24 | 0.92 | 0.417 0.292 0.557 | 0.96 | In4 | 3.09 |
| I33 | 0.92 | 0.944 0.808 0.564 | 0.95 | In3 | 3.08 |
| I1 | 0.92 | 0.056 0.017 0.786 | 0.95 | In3 | 3.06 |
| I10 | 0.92 | 0.722 0.250 0.779 | 0.95 | In4 | 3.04 |
| I14 | 0.92 | 0.556 0.633 0.536 | 0.95 | Ag4 | 2.93 |
| I13 | 0.92 | 0.389 0.008 0.450 | 0.97 | In5 | 3.06 |
| I30 | 0.92 | 0.417 0.375 0.457 | 0.95 | In6 | 3.10 |
| I22 | 0.92 | 0.028 0.217 0.464 | 0.99 | In6 | 3.21 |
| I11 | 0.92 | 0.806 0.675 0.121 | 1.01 | Ag1 | 2.99 |
| I5 | 0.92 | 0.917 0.892 0.214 | 0.99 | In5 | 3.15 |
| I9 | 0.92 | 0.278 0.800 0.229 | 0.92 | In5 | 3.08 |
| I20 | 0.92 | 0.139 0.075 0.557 | 0.98 | In4 | 3.13 |
| I17 | 0.92 | 0.278 0.900 0.893 | 1.01 | In1 | 3.09 |
| I18 | 0.92 | 0.056 0.342 0.779 | 0.98 | In4 | 3.07 |
| I8 | 0.92 | 0.611 0.142 0.893 | 1.01 | In2 | 3.06 |
| I12 | 0.92 | 0.306 0.233 0.893 | 1.00 | In2 | 3.11 |
| I6 | 0.92 | 0.722 0.342 0.114 | 0.95 | In2 | 3.13 |
| I29 | 0.92 | 0.639 0.908 0.564 | 1.00 | In3 | 3.15 |
| I2 | 0.91 | 0.222 0.550 0.864 | 0.98 | Ag1 | 2.88 |
| Au6 | 0.64 | 0.722 0.683 0.357 | 0.51 | I35 | 2.32 |
| Au4 | 0.64 | 0.389 0.667 0.650 | 0.50 | I14 | 2.27 |
| Au5 | 0.64 | 0.667 0.475 0.314 | 0.52 | I27 | 2.27 |
| Au3 | 0.64 | 0.361 0.492 0.679 | 0.50 | I19 | 2.21 |
| Au1 | 0.63 | 0.000 0.475 0.979 | 0.50 | I3 | 2.22 |
| Au2 | 0.63 | 0.000 0.675 0.007 | 0.47 | I11 | 2.26 |
| Ag6 | 0.62 | 0.083 0.758 0.357 | 0.52 | I28 | 2.34 |
| Ag2 | 0.62 | 0.417 0.758 0.021 | 0.52 | I4 | 2.34 |
| Ag4 | 0.62 | 0.861 0.733 0.686 | 0.53 | I23 | 2.37 |
| Ag1 | 0.62 | 0.417 0.567 0.007 | 0.52 | I7 | 2.44 |
| Ag5 | 0.62 | 0.306 0.567 0.314 | 0.52 | I27 | 2.48 |
| Ag3 | 0.62 | 0.861 0.583 0.679 | 0.52 | I19 | 2.49 |

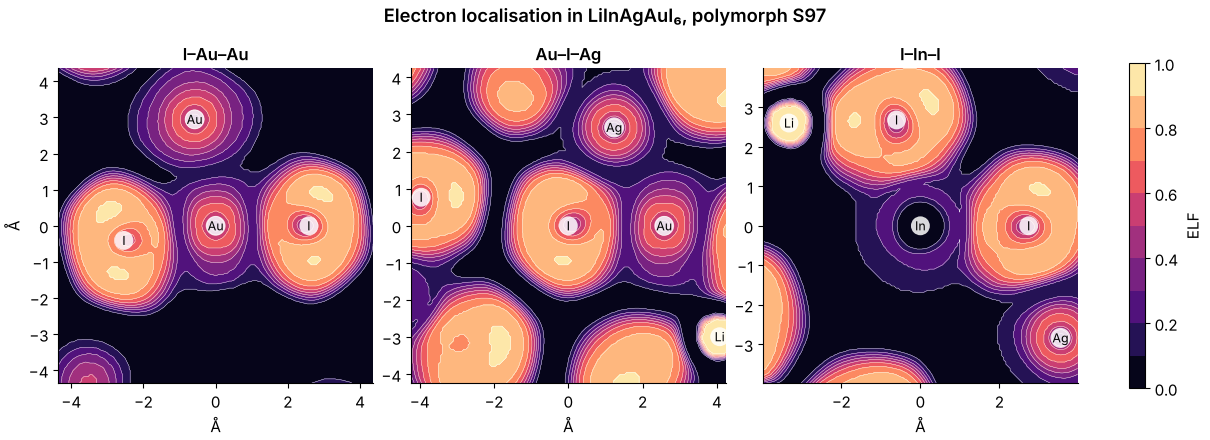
The electron localisation function of the valence electrons in planes through I–Au–Au, Au–I–Ag and I–In–I. Atoms within 0.35 Å of a plane are labelled, and values inside their cores mean nothing. Any specks or ragged edges where the density is low are numerical noise.

VASP averages an electron's electrostatic energy in the smooth density over a small sphere round each nucleus. Between atoms of one element, a lower energy tends to bind the core electrons more tightly. It isn't a core level, which also feels exchange and correlation, and the true shape of the atom's own shells inside its sphere. So calculated core levels can split by more or less. These are VASP's values in eV, with the atoms in order of atomic number.

```
 average (electrostatic) potential at core
       1 -43.6081       2 -43.7267       3 -43.6226       4 -43.6446       5 -43.5660
       6 -43.6594       7 -96.4283       8 -96.3824       9 -96.4316      10 -96.3907
      11 -96.5054      12 -96.4388      13 -82.2350      14 -82.2431      15 -82.2190
      16 -82.2208      17 -82.2346      18 -82.1451      19 -98.1797      20 -98.5138
      21 -98.3592      22 -98.3416      23 -98.1860      24 -98.2003      25 -98.4218
      26 -98.1917      27 -98.3141      28 -98.1685      29 -98.4904      30 -98.1971
      31 -98.2017      32 -98.5626      33 -98.3221      34 -98.3215      35 -98.1849
      36 -98.2028      37 -98.3694      38 -98.1753      39 -98.2741      40 -98.0936
      41 -98.5138      42 -98.1500      43 -98.1845      44 -98.5613      45 -98.3885
      46 -98.3466      47 -98.1734      48 -98.0982      49 -98.4126      50 -98.1170
      51 -98.2633      52 -98.1924      53 -98.5108      54 -98.1117      55 -96.4999
      56 -96.6528      57 -96.5123      58 -96.6648      59 -96.5867      60 -96.6801
```

| Site | Energy at the core (eV) | Below the element's mean (eV) | Madelung potential of the Bader charges (V) | Of the nominal charges (V) |
| --- | --- | --- | --- | --- |
| Li1 | -43.608 | -0.03 | -5.68 | -7.81 |
| Li2 | -43.727 | +0.09 | -5.67 | -7.56 |
| Li3 | -43.623 | -0.02 | -5.71 | -7.85 |
| Li4 | -43.645 | +0.01 | -5.72 | -7.61 |
| Li5 | -43.566 | -0.07 | -5.51 | -7.14 |
| Li6 | -43.659 | +0.02 | -5.61 | -6.98 |
| In1 | -82.235 | +0.02 | -7.13 | -18.45 |
| In2 | -82.243 | +0.03 | -7.07 | -18.75 |
| In3 | -82.219 | 0.00 | -7.17 | -18.59 |
| In4 | -82.221 | 0.00 | -7.08 | -18.67 |
| In5 | -82.235 | +0.02 | -7.05 | -18.32 |
| In6 | -82.145 | -0.07 | -6.89 | -18.77 |
| Ag1 | -96.428 | 0.00 | -2.45 | -5.03 |
| Ag2 | -96.382 | -0.05 | -2.59 | -5.85 |
| Ag3 | -96.432 | 0.00 | -2.54 | -5.21 |
| Ag4 | -96.391 | -0.04 | -2.64 | -6.12 |
| Ag5 | -96.505 | +0.08 | -2.37 | -4.90 |
| Ag6 | -96.439 | +0.01 | -2.45 | -5.57 |
| Au1 | -96.500 | -0.10 | +0.10 | -5.85 |
| Au2 | -96.653 | +0.05 | -0.12 | -4.92 |
| Au3 | -96.512 | -0.09 | +0.08 | -5.88 |
| Au4 | -96.665 | +0.07 | -0.11 | -5.07 |
| Au5 | -96.587 | -0.01 | +0.10 | -6.10 |
| Au6 | -96.680 | +0.08 | -0.02 | -4.74 |
| I1 | -98.180 | -0.11 | +4.67 | +8.64 |
| I2 | -98.514 | +0.23 | +0.35 | +6.81 |
| I3 | -98.359 | +0.07 | +2.15 | +7.30 |
| I4 | -98.342 | +0.06 | +2.97 | +9.00 |
| I5 | -98.186 | -0.10 | +4.68 | +8.70 |
| I6 | -98.200 | -0.09 | +4.62 | +8.11 |
| I7 | -98.422 | +0.14 | +1.98 | +6.82 |
| I8 | -98.192 | -0.09 | +4.78 | +8.64 |
| I9 | -98.314 | +0.03 | +3.11 | +9.11 |
| I10 | -98.168 | -0.12 | +4.78 | +8.61 |
| I11 | -98.490 | +0.20 | +0.61 | +7.69 |
| I12 | -98.197 | -0.09 | +4.65 | +8.74 |
| I13 | -98.202 | -0.08 | +4.59 | +8.44 |
| I14 | -98.563 | +0.28 | +0.40 | +7.09 |
| I15 | -98.322 | +0.04 | +2.04 | +6.98 |
| I16 | -98.322 | +0.04 | +2.98 | +8.74 |
| I17 | -98.185 | -0.10 | +4.74 | +8.63 |
| I18 | -98.203 | -0.08 | +4.62 | +8.46 |
| I19 | -98.369 | +0.08 | +2.08 | +7.01 |
| I20 | -98.175 | -0.11 | +4.69 | +8.48 |
| I21 | -98.274 | -0.01 | +3.04 | +8.63 |
| I22 | -98.094 | -0.19 | +4.39 | +8.13 |
| I23 | -98.514 | +0.23 | +0.47 | +7.23 |
| I24 | -98.150 | -0.14 | +4.57 | +8.59 |
| I25 | -98.184 | -0.10 | +4.65 | +8.70 |
| I26 | -98.561 | +0.28 | +0.45 | +7.05 |
| I27 | -98.388 | +0.10 | +1.97 | +6.74 |
| I28 | -98.347 | +0.06 | +3.01 | +9.02 |
| I29 | -98.173 | -0.11 | +4.68 | +8.56 |
| I30 | -98.098 | -0.19 | +4.29 | +8.06 |
| I31 | -98.413 | +0.13 | +2.00 | +7.17 |
| I32 | -98.117 | -0.17 | +4.38 | +8.28 |
| I33 | -98.263 | -0.02 | +3.03 | +8.70 |
| I34 | -98.192 | -0.09 | +4.71 | +8.49 |
| I35 | -98.511 | +0.22 | +0.49 | +7.55 |
| I36 | -98.112 | -0.17 | +4.28 | +8.22 |

The Madelung potentials are Ewald sums over point charges at the other nuclei. A higher one binds electrons more tightly, but it leaves out the atom's own charge and the shapes of its neighbours, so it need not follow small shifts. Their energy, E = ½ Σ qV, is -1.13 eV per atom with the Bader charges and -6.13 with the nominal ones.

## Thermal expansion and heat capacity of polymorph S97

The phonons here are calculated in the learned interatomic potential that was used for the structure search.

A harmonic crystal doesn't expand. A real one does because its frequencies change with strain, so that straining it can lower the phonons' free energy at the cost of some elastic energy. Two routes are taken. The first expands to first order about the static structure, which gives every direction. The second finds the least of the free energy over several volumes, which also gives the bulk modulus against temperature, but it keeps the static shape of the cell at each volume. Neither includes the change of frequency that the phonons' own amplitudes bring.

### Polymorph S97

The structure (P1, 60 atoms) was taken from DFT and relaxed again in the learned potential, since phonons need a structure at rest in the forces that are used. Its volume went from 37.222 to 36.226 Å³ per atom, a change of −2.7%, and the furthest that an atom moved within the cell was 0.184 Å. The conventional cell is then a = 6.085, b = 19.065 and c = 21.082 Å, with α = 115.9°, β = 97.7° and γ = 90.5°.

The force constants come from moving each of the 60 atoms of the primitive cell by ±0.02 Å along three axes, in a supercell of 180 atoms whose shortest repeat is 18.3 Å. On a mesh of 14×4×4 wave vectors, which avoids Γ, the frequencies reach 9.93 THz and average 3.00 THz. The lowest is 0.05 THz, so none is imaginary.

The mesh's modes are spread as follows, per atom of the crystal. Each mode is divided among the elements by their shares of its kinetic energy.

| Frequency (THz) | All | Li | Ag | In | I | Au |
| --- | --- | --- | --- | --- | --- | --- |
| 0.00 to 0.33 | 0.0146 | 0.0001 | 0.0015 | 0.0013 | 0.0092 | 0.0025 |
| 0.33 to 0.66 | 0.1738 | 0.0009 | 0.0212 | 0.0131 | 0.1065 | 0.0323 |
| 0.66 to 0.99 | 0.4198 | 0.0022 | 0.0495 | 0.0344 | 0.2736 | 0.0600 |
| 0.99 to 1.32 | 0.4210 | 0.0022 | 0.0440 | 0.0249 | 0.2830 | 0.0668 |
| 1.32 to 1.66 | 0.3214 | 0.0026 | 0.0252 | 0.0193 | 0.2041 | 0.0703 |
| 1.66 to 1.99 | 0.2253 | 0.0018 | 0.0092 | 0.0272 | 0.1771 | 0.0100 |
| 1.99 to 2.32 | 0.1109 | 0.0003 | 0.0143 | 0.0034 | 0.0918 | 0.0011 |
| 2.32 to 2.65 | 0.1132 | 0.0002 | 0.0271 | 0.0024 | 0.0816 | 0.0020 |
| 2.65 to 2.98 | 0.1524 | 0.0003 | 0.0418 | 0.0008 | 0.1084 | 0.0012 |
| 2.98 to 3.31 | 0.0476 | 0.0000 | 0.0124 | 0.0002 | 0.0346 | 0.0003 |
| 3.31 to 3.64 | 0.0619 | 0.0001 | 0.0297 | 0.0001 | 0.0313 | 0.0007 |
| 3.64 to 3.97 | 0.0381 | 0.0000 | 0.0188 | 0.0001 | 0.0188 | 0.0004 |
| 3.97 to 4.30 | 0.1000 | 0.0001 | 0.0012 | 0.0000 | 0.0986 | 0.0000 |
| 4.30 to 4.64 | 0.0357 | 0.0001 | 0.0009 | 0.0000 | 0.0345 | 0.0002 |
| 4.64 to 4.97 | 0.0643 | 0.0001 | 0.0022 | 0.0001 | 0.0618 | 0.0002 |
| 4.97 to 5.30 | 0.0262 | 0.0017 | 0.0000 | 0.0134 | 0.0111 | 0.0000 |
| 5.30 to 5.63 | 0.1714 | 0.0022 | 0.0001 | 0.0938 | 0.0752 | 0.0001 |
| 5.63 to 5.96 | 0.0857 | 0.0010 | 0.0000 | 0.0508 | 0.0336 | 0.0002 |
| 5.96 to 6.29 | 0.1167 | 0.0008 | 0.0006 | 0.0106 | 0.0533 | 0.0514 |
| 6.95 to 7.29 | 0.0143 | 0.0128 | 0.0000 | 0.0004 | 0.0010 | 0.0001 |
| 7.29 to 7.62 | 0.0357 | 0.0328 | 0.0001 | 0.0007 | 0.0020 | 0.0001 |
| 7.62 to 7.95 | 0.0167 | 0.0148 | 0.0000 | 0.0007 | 0.0012 | 0.0000 |
| 7.95 to 8.28 | 0.0216 | 0.0206 | 0.0000 | 0.0003 | 0.0007 | 0.0000 |
| 8.28 to 8.61 | 0.0820 | 0.0782 | 0.0000 | 0.0008 | 0.0029 | 0.0001 |
| 8.61 to 8.94 | 0.0131 | 0.0126 | 0.0000 | 0.0001 | 0.0004 | 0.0000 |
| 8.94 to 9.27 | 0.0429 | 0.0410 | 0.0000 | 0.0004 | 0.0014 | 0.0000 |
| 9.27 to 9.60 | 0.0500 | 0.0478 | 0.0000 | 0.0005 | 0.0016 | 0.0000 |
| 9.60 to 9.93 | 0.0238 | 0.0229 | 0.0000 | 0.0002 | 0.0008 | 0.0000 |

#### Heat capacity and entropy

With x = hν/kT, a mode adds k·x²eˣ/(eˣ − 1)² to the heat capacity, k[x/(eˣ − 1) − ln(1 − e⁻ˣ)] to the entropy, and hν/2 + kT ln(1 − e⁻ˣ) to the free energy. These are averaged over the mesh, and given per atom. The mean square frequency is 15.28 THz², which corresponds to a Debye temperature of (h/k)·√(5⟨ν²⟩/3) = 242 K.

| T (K) | Free energy (meV) | Energy (meV) | Entropy (k) | Cv (k) | Cv (J/(g K)) |
| --- | --- | --- | --- | --- | --- |
| 0 | 18.64 | 18.64 | 0.0000 | 0.0000 | 0.0000 |
| 30 | 17.68 | 20.24 | 0.9903 | 1.3287 | 0.0930 |
| 40 | 16.64 | 21.51 | 1.4132 | 1.6100 | 0.1127 |
| 50 | 15.26 | 23.00 | 1.7963 | 1.8232 | 0.1276 |
| 75 | 10.48 | 27.36 | 2.6120 | 2.1956 | 0.1537 |
| 100 | 4.11 | 32.36 | 3.2784 | 2.4309 | 0.1701 |
| 125 | −3.57 | 37.77 | 3.8385 | 2.5841 | 0.1809 |
| 150 | −12.37 | 43.46 | 4.3192 | 2.6864 | 0.1880 |
| 200 | −32.76 | 55.32 | 5.1105 | 2.8068 | 0.1964 |
| 250 | −56.19 | 67.57 | 5.7444 | 2.8705 | 0.2009 |
| 300 | −82.10 | 80.02 | 6.2713 | 2.9076 | 0.2035 |
| 350 | −110.12 | 92.60 | 6.7214 | 2.9309 | 0.2051 |
| 400 | −139.94 | 105.27 | 7.1138 | 2.9464 | 0.2062 |
| 450 | −171.36 | 117.99 | 7.4615 | 2.9573 | 0.2070 |
| 500 | −204.19 | 130.75 | 7.7735 | 2.9651 | 0.2075 |
| 600 | −273.58 | 156.35 | 8.3151 | 2.9755 | 0.2082 |
| 700 | −347.26 | 182.02 | 8.7743 | 2.9818 | 0.2087 |
| 800 | −424.63 | 207.73 | 9.1728 | 2.9859 | 0.2090 |
| 900 | −505.22 | 233.47 | 9.5246 | 2.9888 | 0.2092 |
| 1000 | −588.68 | 259.24 | 9.8397 | 2.9908 | 0.2093 |

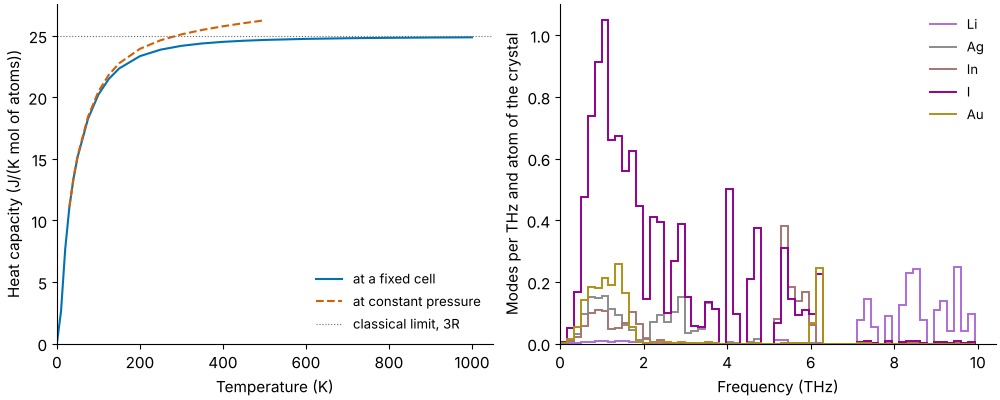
The lattice's heat capacity in S97 (left), and the density of the phonons from which it comes, divided among the elements by their shares of each mode's kinetic energy (right). The curve at constant pressure ends before the strain from warming passes 1.7% in the mean or 3% in one direction.

#### Stiffness

The cell was strained by ±0.6% in each of the six Voigt directions, with shears as engineering strains, and its atoms were relaxed each time. x, y and z are the Cartesian axes in which the conventional cell's unit vectors are a = (1.000, 0.000, −0.002), b = (−0.008, 1.000, 0.003), c = (−0.132, −0.441, 0.888). Stresses are in GPa, and positive in tension.

| Strain | xx | yy | zz | yz | xz | xy | Energy (meV/atom) | Largest shift (Å) |
| --- | --- | --- | --- | --- | --- | --- | --- | --- |
| +xx | 0.096 | 0.064 | 0.065 | 0.000 | 0.002 | 0.001 | 0.065 | 0.020 |
| −xx | −0.099 | −0.067 | −0.070 | 0.000 | −0.002 | −0.001 | 0.067 | 0.021 |
| +yy | 0.064 | 0.106 | 0.048 | 0.001 | 0.002 | 0.000 | 0.072 | 0.014 |
| −yy | −0.067 | −0.111 | −0.052 | −0.002 | −0.001 | 0.000 | 0.075 | 0.012 |
| +zz | 0.065 | 0.048 | 0.090 | 0.004 | −0.001 | −0.001 | 0.062 | 0.013 |
| −zz | −0.070 | −0.052 | −0.096 | −0.004 | 0.001 | 0.001 | 0.064 | 0.013 |
| +yz | 0.000 | 0.000 | 0.003 | 0.037 | 0.000 | 0.001 | 0.025 | 0.013 |
| −yz | 0.000 | −0.002 | −0.005 | −0.037 | 0.000 | −0.001 | 0.025 | 0.013 |
| +xz | 0.001 | 0.001 | −0.003 | 0.000 | 0.056 | 0.002 | 0.038 | 0.013 |
| −xz | −0.003 | −0.002 | 0.000 | −0.001 | −0.056 | −0.002 | 0.038 | 0.014 |
| +xy | 0.000 | 0.000 | −0.001 | 0.001 | 0.002 | 0.044 | 0.030 | 0.017 |
| −xy | −0.001 | −0.001 | 0.001 | −0.001 | −0.002 | −0.044 | 0.030 | 0.016 |

Each column of the stiffness is the difference between two such stresses over 0.012. So C₁₁ = (0.096 − (−0.099))/0.012 = 16.2 GPa. Making the matrix symmetric and giving it the relaxed structure's symmetry changes no entry by more than 0.1 GPa.

| C (GPa) | xx | yy | zz | yz | xz | xy |
| --- | --- | --- | --- | --- | --- | --- |
| xx | 16.2 | 10.9 | 11.2 | 0.0 | 0.3 | 0.1 |
| yy | 10.9 | 18.1 | 8.3 | 0.2 | 0.2 | 0.1 |
| zz | 11.2 | 8.3 | 15.5 | 0.6 | −0.2 | −0.2 |
| yz | 0.0 | 0.2 | 0.6 | 6.2 | 0.1 | 0.2 |
| xz | 0.3 | 0.2 | −0.2 | 0.1 | 9.3 | 0.3 |
| xy | 0.1 | 0.1 | −0.2 | 0.2 | 0.3 | 7.3 |

Its least eigenvalue is 4.1 GPa, so it resists every strain. Its inverse is the compliance S, and one over the sum of S's upper left nine entries is the static bulk modulus under even pressure, 12.2 GPa.

#### Grüneisen parameters

The force constants were calculated again in each of the twelve strained cells. A mode with eigenvector e and angular frequency ω then has γᵢ = −⟨e|∂D/∂εᵢ|e⟩/(2ω²) = −∂ln ω/∂εᵢ, where D is the dynamical matrix, and its volume parameter is the mean of γ along x, y and z. The optical modes at Γ are these. Modes within 0.005 THz share their mean. No separate long-range electric term is added to the phonons, so the splitting of longitudinal from transverse optical modes is missing at Γ and rough near it.

| Mode | THz | Mostly | γ xx | γ yy | γ zz | γ volume |
| --- | --- | --- | --- | --- | --- | --- |
| 4 | 0.47 | I 61% | 2.23 | 3.40 | 2.27 | 2.63 |
| 5 | 0.48 | I 54% | 1.27 | 3.41 | 3.53 | 2.74 |
| 6 | 0.49 | I 57% | 1.32 | 3.60 | 4.11 | 3.01 |
| 7 | 0.52 | I 61% | 2.30 | 2.69 | 2.22 | 2.40 |
| 8 | 0.53 | I 61% | 2.37 | 2.54 | 2.00 | 2.30 |
| 9 | 0.53 | I 67% | 2.37 | 2.54 | 2.00 | 2.30 |
| 10 | 0.59 | I 65% | 4.14 | 2.23 | 3.18 | 3.18 |
| 11 | 0.61 | I 57% | 3.81 | 1.75 | 3.93 | 3.17 |
| 12 | 0.61 | I 52% | 3.39 | 1.60 | 3.66 | 2.89 |
| 13 | 0.63 | I 61% | 3.61 | 2.39 | 2.75 | 2.92 |
| 14 | 0.63 | I 64% | 3.61 | 2.39 | 2.75 | 2.92 |
| 15 | 0.66 | I 58% | 3.45 | 1.52 | 3.03 | 2.67 |
| 16 | 0.67 | I 61% | 2.80 | 3.39 | 1.78 | 2.66 |
| 17 | 0.69 | I 61% | 3.29 | 1.64 | 2.60 | 2.51 |
| 18 | 0.76 | I 58% | 3.22 | 3.28 | 2.84 | 3.11 |
| 19 | 0.77 | I 67% | 2.77 | 2.71 | 3.18 | 2.89 |
| 20 | 0.78 | I 63% | 3.01 | 2.46 | 2.39 | 2.62 |
| 21 | 0.80 | I 62% | 2.47 | 2.28 | 2.29 | 2.35 |
| 22 | 0.81 | I 64% | 3.33 | 2.72 | 2.98 | 3.01 |
| 23 | 0.82 | I 56% | 2.41 | 2.27 | 2.42 | 2.37 |
| 24 | 0.83 | I 61% | 2.33 | 3.00 | 2.85 | 2.73 |
| 25 | 0.84 | I 54% | 1.95 | 2.52 | 1.92 | 2.13 |
| 26 | 0.85 | I 73% | 1.95 | 2.52 | 1.92 | 2.13 |
| 27 | 0.85 | I 63% | 1.75 | 2.27 | 2.38 | 2.13 |
| 28 | 0.86 | I 64% | 2.21 | 2.67 | 2.39 | 2.43 |
| 29 | 0.90 | I 58% | 1.92 | 2.69 | 1.97 | 2.19 |
| 30 | 0.91 | I 73% | 1.68 | 2.78 | 2.17 | 2.21 |
| 31 | 0.92 | I 68% | 1.99 | 2.63 | 2.13 | 2.25 |
| 32 | 0.92 | I 68% | 1.99 | 2.63 | 2.13 | 2.25 |
| 33 | 0.94 | I 73% | 1.45 | 2.74 | 2.31 | 2.17 |
| 34 | 0.94 | I 82% | 1.45 | 2.74 | 2.31 | 2.17 |
| 35 | 0.96 | I 71% | 1.63 | 2.65 | 1.41 | 1.89 |
| 36 | 0.98 | I 69% | 1.23 | 1.94 | 1.72 | 1.63 |
| 37 | 0.99 | I 72% | 1.64 | 1.93 | 1.07 | 1.54 |
| 38 | 1.00 | I 75% | 1.46 | 2.16 | 1.56 | 1.73 |
| 39 | 1.02 | I 67% | 1.87 | 1.58 | 0.99 | 1.48 |
| 40 | 1.04 | I 79% | 1.87 | 1.93 | 1.16 | 1.65 |
| 41 | 1.05 | I 75% | 1.67 | 1.59 | 1.14 | 1.47 |
| 42 | 1.06 | I 69% | 1.68 | 2.27 | 1.03 | 1.66 |
| 43 | 1.07 | I 65% | 1.24 | 2.05 | 0.94 | 1.41 |
| 44 | 1.09 | I 62% | 1.18 | 1.81 | 0.94 | 1.31 |
| 45 | 1.11 | I 58% | 1.08 | 1.39 | 1.48 | 1.31 |
| 46 | 1.12 | I 61% | 1.92 | 2.01 | 0.84 | 1.59 |
| 47 | 1.12 | I 71% | 1.92 | 2.01 | 0.84 | 1.59 |
| 48 | 1.14 | I 65% | 1.20 | 1.60 | 1.11 | 1.30 |
| 49 | 1.15 | I 76% | 1.89 | 2.12 | 0.80 | 1.61 |
| 50 | 1.16 | I 79% | 2.30 | 2.26 | 1.00 | 1.85 |
| 51 | 1.17 | I 76% | 2.11 | 2.35 | 0.96 | 1.81 |
| 52 | 1.18 | I 89% | 2.55 | 2.63 | 0.65 | 1.94 |
| 53 | 1.20 | I 64% | 1.35 | 1.55 | 1.25 | 1.38 |
| 54 | 1.24 | I 82% | 2.37 | 1.40 | 1.50 | 1.76 |
| 55 | 1.27 | I 51% | 1.23 | 1.18 | 0.95 | 1.12 |
| 56 | 1.28 | I 69% | 2.69 | 2.03 | 1.29 | 2.00 |
| 57 | 1.29 | I 67% | 1.26 | 1.08 | 0.88 | 1.07 |
| 58 | 1.32 | I 54% | 1.86 | 1.69 | 1.08 | 1.54 |
| 59 | 1.33 | I 52% | 1.03 | 1.65 | 0.83 | 1.17 |
| 60 | 1.34 | Au 48% | 0.95 | 1.39 | 0.78 | 1.04 |
| 61 | 1.35 | I 54% | 1.54 | 0.24 | 1.40 | 1.06 |
| 62 | 1.39 | I 41% | 0.58 | 1.32 | 0.26 | 0.72 |
| 63 | 1.40 | I 52% | 0.98 | 1.16 | 0.42 | 0.85 |
| 64 | 1.41 | I 54% | 1.38 | 1.30 | 0.40 | 1.03 |
| 65 | 1.42 | I 43% | 1.51 | 1.35 | 0.51 | 1.12 |
| 66 | 1.43 | I 50% | 1.15 | 0.86 | 0.77 | 0.93 |
| 67 | 1.45 | I 55% | 1.24 | 1.07 | 0.58 | 0.96 |
| 68 | 1.46 | I 66% | 1.29 | 1.09 | 0.75 | 1.04 |
| 69 | 1.49 | I 76% | 1.43 | 0.97 | 0.74 | 1.05 |
| 70 | 1.50 | I 66% | 0.80 | 1.18 | 0.74 | 0.91 |
| 71 | 1.51 | I 54% | 0.80 | 1.18 | 0.74 | 0.91 |
| 72 | 1.55 | I 67% | 0.83 | 0.70 | 0.49 | 0.68 |
| 73 | 1.57 | I 74% | 0.63 | 0.71 | 0.29 | 0.55 |
| 74 | 1.58 | I 80% | 1.07 | 0.93 | 0.36 | 0.79 |
| 75 | 1.58 | I 79% | 1.15 | 0.77 | 0.59 | 0.84 |
| 76 | 1.60 | I 72% | 0.75 | 0.82 | 0.52 | 0.70 |
| 77 | 1.60 | I 75% | 0.75 | 0.82 | 0.52 | 0.70 |
| 78 | 1.61 | I 66% | 0.75 | 0.82 | 0.52 | 0.70 |
| 79 | 1.62 | I 66% | 0.99 | 0.98 | 0.63 | 0.87 |
| 80 | 1.62 | I 66% | 0.99 | 0.98 | 0.63 | 0.87 |
| 81 | 1.64 | I 81% | 1.06 | 1.10 | 0.68 | 0.95 |
| 82 | 1.66 | I 71% | 1.28 | 1.01 | 0.91 | 1.07 |
| 83 | 1.68 | I 81% | 1.53 | 1.44 | 1.05 | 1.34 |
| 84 | 1.68 | I 84% | 1.78 | 1.04 | 1.29 | 1.37 |
| 85 | 1.69 | I 62% | 1.55 | 0.91 | 1.09 | 1.18 |
| 86 | 1.73 | I 74% | 0.77 | 0.73 | 0.52 | 0.68 |
| 87 | 1.74 | I 76% | 0.57 | 0.57 | 0.60 | 0.58 |
| 88 | 1.76 | I 80% | 0.41 | 0.56 | 0.60 | 0.52 |
| 89 | 1.77 | I 79% | 0.73 | 0.76 | 0.57 | 0.68 |
| 90 | 1.79 | I 79% | 0.66 | 0.62 | 0.83 | 0.70 |
| 91 | 1.80 | I 69% | 0.84 | 0.35 | 1.22 | 0.80 |
| 92 | 1.82 | I 85% | 0.77 | 0.59 | 0.81 | 0.73 |
| 93 | 1.84 | I 86% | 0.95 | 0.34 | 0.85 | 0.71 |
| 94 | 1.85 | I 83% | 0.36 | 0.67 | 0.74 | 0.59 |
| 95 | 1.87 | I 83% | 0.40 | 0.74 | 0.78 | 0.64 |
| 96 | 2.03 | I 85% | 0.84 | 0.93 | 0.92 | 0.90 |
| 97 | 2.19 | I 97% | 1.17 | 1.10 | 1.08 | 1.11 |
| 98 | 2.20 | I 96% | 1.21 | 1.04 | 1.10 | 1.12 |
| 99 | 2.29 | I 72% | 0.93 | −0.12 | 1.13 | 0.65 |
| 100 | 2.30 | I 92% | 0.91 | 0.91 | 0.86 | 0.89 |
| 101 | 2.35 | I 97% | 1.09 | 1.39 | 1.10 | 1.19 |
| 102 | 2.35 | I 88% | 1.03 | 1.31 | 1.00 | 1.11 |
| 103 | 2.37 | I 78% | 0.63 | 0.49 | 1.08 | 0.73 |
| 104 | 2.39 | I 62% | 0.55 | 0.46 | 1.15 | 0.72 |
| 105 | 2.40 | I 50% | 0.79 | 0.79 | 1.29 | 0.96 |
| 106 | 2.44 | I 69% | 0.52 | 0.93 | 0.96 | 0.80 |
| 107 | 2.46 | I 64% | 0.72 | 0.63 | 1.31 | 0.89 |
| 108 | 2.48 | I 79% | 0.58 | 0.97 | 0.96 | 0.84 |
| 109 | 2.73 | I 71% | 1.29 | 0.90 | 1.23 | 1.14 |
| 110 | 2.74 | I 75% | 1.29 | 0.90 | 1.23 | 1.14 |
| 111 | 2.76 | I 75% | 1.57 | 1.00 | 1.14 | 1.24 |
| 112 | 2.78 | I 65% | 1.56 | 1.01 | 1.29 | 1.29 |
| 113 | 2.80 | I 76% | 1.68 | 1.43 | 0.93 | 1.35 |
| 114 | 2.82 | I 77% | 1.65 | 1.34 | 0.80 | 1.26 |
| 115 | 2.87 | I 80% | 1.03 | 1.09 | 1.04 | 1.05 |
| 116 | 2.91 | I 64% | 0.58 | 0.81 | 0.91 | 0.77 |
| 117 | 2.96 | I 64% | 0.44 | 0.62 | 1.00 | 0.69 |
| 118 | 2.98 | I 74% | 1.05 | 0.82 | 1.15 | 1.00 |
| 119 | 3.01 | I 78% | 1.03 | 0.85 | 1.14 | 1.00 |
| 120 | 3.30 | I 56% | 0.93 | 0.89 | 0.93 | 0.92 |
| 121 | 3.42 | I 52% | 0.40 | 0.72 | 1.08 | 0.73 |
| 122 | 3.55 | I 49% | −0.60 | 0.37 | 0.69 | 0.15 |
| 123 | 3.61 | I 51% | 0.23 | 0.81 | 0.90 | 0.65 |
| 124 | 3.62 | I 50% | −0.22 | 0.68 | 0.79 | 0.42 |
| 125 | 3.72 | Ag 51% | 0.60 | 0.97 | 0.94 | 0.83 |
| 126 | 3.78 | Ag 50% | 0.44 | 1.19 | 0.73 | 0.78 |
| 127 | 4.05 | I 99% | 0.34 | 0.37 | 0.36 | 0.36 |
| 128 | 4.05 | I 100% | 0.34 | 0.37 | 0.36 | 0.36 |
| 129 | 4.09 | I 100% | 0.38 | 0.38 | 0.37 | 0.38 |
| 130 | 4.11 | I 99% | 0.36 | 0.38 | 0.44 | 0.39 |
| 131 | 4.12 | I 99% | 0.28 | 0.34 | 0.34 | 0.32 |
| 132 | 4.14 | I 100% | 0.24 | 0.34 | 0.30 | 0.29 |
| 133 | 4.60 | I 97% | 0.53 | 0.08 | 0.40 | 0.34 |
| 134 | 4.63 | I 96% | 0.56 | 0.12 | 0.46 | 0.38 |
| 135 | 4.65 | I 96% | 0.54 | 0.17 | 0.47 | 0.39 |
| 136 | 4.67 | I 95% | 0.52 | 0.19 | 0.48 | 0.40 |
| 137 | 4.68 | I 97% | 0.55 | 0.19 | 0.50 | 0.41 |
| 138 | 4.69 | I 95% | 0.55 | 0.19 | 0.50 | 0.41 |
| 139 | 5.24 | In 50% | 0.17 | 0.53 | 0.48 | 0.39 |
| 140 | 5.28 | In 54% | −0.02 | 0.45 | 0.41 | 0.28 |
| 141 | 5.29 | In 52% | 0.07 | 0.47 | 0.35 | 0.30 |
| 142 | 5.29 | In 53% | 0.07 | 0.47 | 0.35 | 0.30 |
| 143 | 5.33 | In 53% | 0.04 | 0.46 | 0.41 | 0.30 |
| 144 | 5.35 | In 53% | −0.02 | 0.48 | 0.44 | 0.30 |
| 145 | 5.37 | In 54% | 0.14 | 0.44 | 0.29 | 0.29 |
| 146 | 5.45 | In 55% | 0.45 | −0.05 | 0.39 | 0.26 |
| 147 | 5.46 | In 55% | 0.47 | −0.05 | 0.40 | 0.28 |
| 148 | 5.49 | In 55% | 0.38 | −0.15 | 0.38 | 0.20 |
| 149 | 5.63 | In 57% | 0.44 | 0.03 | 0.30 | 0.26 |
| 150 | 5.65 | In 57% | 0.44 | 0.05 | 0.31 | 0.26 |
| 151 | 5.72 | In 59% | 0.48 | 0.51 | 0.16 | 0.38 |
| 152 | 5.78 | In 59% | 0.54 | 0.58 | 0.21 | 0.44 |
| 153 | 5.81 | In 59% | 0.52 | 0.53 | 0.20 | 0.42 |
| 154 | 5.90 | In 58% | 0.47 | 0.44 | 0.24 | 0.38 |
| 155 | 5.91 | In 60% | 0.37 | 0.23 | 0.22 | 0.27 |
| 156 | 6.00 | In 58% | 0.42 | 0.59 | 0.19 | 0.40 |
| 157 | 6.10 | Au 51% | 0.52 | 0.11 | 0.33 | 0.32 |
| 158 | 6.12 | Au 51% | 0.49 | 0.16 | 0.36 | 0.33 |
| 159 | 6.15 | Au 51% | 0.45 | 0.09 | 0.35 | 0.30 |
| 160 | 6.17 | Au 51% | 0.45 | 0.13 | 0.35 | 0.31 |
| 161 | 6.18 | Au 50% | 0.48 | 0.14 | 0.34 | 0.32 |
| 162 | 6.18 | Au 50% | 0.48 | 0.14 | 0.34 | 0.32 |
| 163 | 7.16 | Li 91% | 0.32 | 1.55 | 0.68 | 0.85 |
| 164 | 7.20 | Li 88% | 0.04 | 1.01 | 0.76 | 0.60 |
| 165 | 7.30 | Li 93% | 0.17 | 1.52 | 0.79 | 0.82 |
| 166 | 7.79 | Li 89% | 0.81 | 1.04 | 0.64 | 0.83 |
| 167 | 8.19 | Li 95% | 0.79 | 2.30 | 0.91 | 1.33 |
| 168 | 8.22 | Li 95% | 0.75 | 2.29 | 0.91 | 1.32 |
| 169 | 8.40 | Li 96% | 1.40 | 0.99 | 0.71 | 1.03 |
| 170 | 8.45 | Li 96% | 1.44 | 0.93 | 0.78 | 1.05 |
| 171 | 8.56 | Li 94% | 1.18 | 1.29 | 0.69 | 1.05 |
| 172 | 8.69 | Li 96% | 1.69 | 0.96 | 0.71 | 1.12 |
| 173 | 8.77 | Li 96% | 1.54 | 0.86 | 0.73 | 1.04 |
| 174 | 9.02 | Li 95% | 1.27 | 1.48 | 0.84 | 1.20 |
| 175 | 9.11 | Li 95% | 1.30 | 1.47 | 0.80 | 1.19 |
| 176 | 9.32 | Li 96% | 1.31 | 0.86 | 0.61 | 0.93 |
| 177 | 9.47 | Li 95% | 1.55 | 1.92 | 0.75 | 1.41 |
| 178 | 9.55 | Li 94% | 1.54 | 1.94 | 0.75 | 1.41 |
| 179 | 9.70 | Li 97% | 0.44 | 1.02 | 0.64 | 0.70 |
| 180 | 9.86 | Li 95% | 0.93 | 2.33 | 0.74 | 1.33 |

Over the whole mesh, with the branches numbered by frequency at each wave vector:

| Branch | Range (THz) | Mean γ | Its standard deviation | Heat capacity at 300 K (k) | Mostly |
| --- | --- | --- | --- | --- | --- |
| 1 | 0.05 to 0.54 | 1.64 | 0.84 | 0.973 | I 63% |
| 2 | 0.11 to 0.56 | 2.00 | 0.58 | 1.000 | I 61% |
| 3 | 0.18 to 0.59 | 2.05 | 0.70 | 1.000 | I 61% |
| 4 | 0.35 to 0.60 | 2.10 | 0.54 | 0.999 | I 61% |
| 5 | 0.39 to 0.62 | 2.15 | 0.47 | 0.999 | I 61% |
| 6 | 0.42 to 0.64 | 2.12 | 0.43 | 0.999 | I 62% |
| 7 | 0.44 to 0.65 | 2.23 | 0.40 | 0.999 | I 62% |
| 8 | 0.48 to 0.67 | 2.30 | 0.41 | 0.999 | I 62% |
| 9 | 0.52 to 0.68 | 2.30 | 0.39 | 0.999 | I 62% |
| 10 | 0.55 to 0.69 | 2.33 | 0.47 | 0.999 | I 62% |
| 11 | 0.57 to 0.70 | 2.37 | 0.47 | 0.999 | I 62% |
| 12 | 0.60 to 0.71 | 2.33 | 0.40 | 0.999 | I 62% |
| 13 | 0.61 to 0.72 | 2.37 | 0.42 | 0.999 | I 62% |
| 14 | 0.63 to 0.73 | 2.26 | 0.41 | 0.999 | I 62% |
| 15 | 0.64 to 0.75 | 2.28 | 0.46 | 0.999 | I 61% |
| 16 | 0.68 to 0.76 | 2.26 | 0.54 | 0.999 | I 62% |
| 17 | 0.69 to 0.77 | 2.16 | 0.52 | 0.999 | I 62% |
| 18 | 0.70 to 0.78 | 2.26 | 0.56 | 0.999 | I 63% |
| 19 | 0.73 to 0.80 | 2.23 | 0.46 | 0.999 | I 63% |
| 20 | 0.75 to 0.80 | 2.19 | 0.46 | 0.999 | I 62% |
| 21 | 0.76 to 0.81 | 2.07 | 0.34 | 0.999 | I 62% |
| 22 | 0.78 to 0.83 | 2.12 | 0.37 | 0.999 | I 64% |
| 23 | 0.79 to 0.84 | 2.10 | 0.41 | 0.999 | I 64% |
| 24 | 0.80 to 0.86 | 2.13 | 0.40 | 0.999 | I 64% |
| 25 | 0.81 to 0.87 | 2.11 | 0.37 | 0.998 | I 65% |
| 26 | 0.83 to 0.88 | 2.12 | 0.30 | 0.998 | I 66% |
| 27 | 0.84 to 0.89 | 2.06 | 0.27 | 0.998 | I 66% |
| 28 | 0.87 to 0.90 | 2.03 | 0.25 | 0.998 | I 66% |
| 29 | 0.88 to 0.91 | 2.01 | 0.27 | 0.998 | I 66% |
| 30 | 0.90 to 0.92 | 2.00 | 0.21 | 0.998 | I 67% |
| 31 | 0.91 to 0.94 | 1.94 | 0.24 | 0.998 | I 67% |
| 32 | 0.92 to 0.95 | 1.82 | 0.25 | 0.998 | I 68% |
| 33 | 0.93 to 0.96 | 1.84 | 0.21 | 0.998 | I 70% |
| 34 | 0.94 to 0.97 | 1.83 | 0.20 | 0.998 | I 70% |
| 35 | 0.95 to 0.99 | 1.80 | 0.17 | 0.998 | I 70% |
| 36 | 0.97 to 1.00 | 1.78 | 0.18 | 0.998 | I 69% |
| 37 | 0.98 to 1.01 | 1.75 | 0.21 | 0.998 | I 69% |
| 38 | 0.99 to 1.02 | 1.72 | 0.20 | 0.998 | I 70% |
| 39 | 1.00 to 1.04 | 1.75 | 0.22 | 0.998 | I 69% |
| 40 | 1.00 to 1.05 | 1.71 | 0.21 | 0.998 | I 69% |
| 41 | 1.02 to 1.06 | 1.71 | 0.18 | 0.998 | I 69% |
| 42 | 1.03 to 1.07 | 1.69 | 0.17 | 0.998 | I 68% |
| 43 | 1.04 to 1.08 | 1.66 | 0.17 | 0.998 | I 68% |
| 44 | 1.05 to 1.10 | 1.63 | 0.16 | 0.998 | I 68% |
| 45 | 1.05 to 1.11 | 1.62 | 0.16 | 0.997 | I 68% |
| 46 | 1.07 to 1.12 | 1.63 | 0.12 | 0.997 | I 68% |
| 47 | 1.07 to 1.13 | 1.62 | 0.13 | 0.997 | I 67% |
| 48 | 1.08 to 1.14 | 1.62 | 0.13 | 0.997 | I 69% |
| 49 | 1.10 to 1.15 | 1.56 | 0.15 | 0.997 | I 68% |
| 50 | 1.10 to 1.16 | 1.61 | 0.13 | 0.997 | I 69% |
| 51 | 1.11 to 1.19 | 1.64 | 0.15 | 0.997 | I 71% |
| 52 | 1.13 to 1.20 | 1.54 | 0.17 | 0.997 | I 71% |
| 53 | 1.14 to 1.22 | 1.60 | 0.19 | 0.997 | I 71% |
| 54 | 1.15 to 1.25 | 1.58 | 0.23 | 0.997 | I 69% |
| 55 | 1.17 to 1.27 | 1.52 | 0.29 | 0.997 | I 66% |
| 56 | 1.18 to 1.28 | 1.36 | 0.20 | 0.997 | I 59% |
| 57 | 1.20 to 1.30 | 1.35 | 0.16 | 0.997 | I 59% |
| 58 | 1.21 to 1.32 | 1.39 | 0.18 | 0.997 | I 60% |
| 59 | 1.23 to 1.34 | 1.32 | 0.20 | 0.997 | I 59% |
| 60 | 1.24 to 1.34 | 1.32 | 0.18 | 0.996 | I 61% |
| 61 | 1.25 to 1.35 | 1.21 | 0.21 | 0.996 | I 60% |
| 62 | 1.27 to 1.39 | 1.18 | 0.22 | 0.996 | I 61% |
| 63 | 1.29 to 1.41 | 1.04 | 0.23 | 0.996 | I 64% |
| 64 | 1.30 to 1.41 | 1.10 | 0.20 | 0.996 | I 60% |
| 65 | 1.31 to 1.43 | 1.10 | 0.20 | 0.996 | I 61% |
| 66 | 1.33 to 1.45 | 1.14 | 0.14 | 0.996 | I 63% |
| 67 | 1.34 to 1.46 | 1.21 | 0.16 | 0.996 | I 66% |
| 68 | 1.35 to 1.47 | 1.19 | 0.19 | 0.996 | I 67% |
| 69 | 1.37 to 1.49 | 1.22 | 0.19 | 0.996 | I 69% |
| 70 | 1.38 to 1.50 | 1.24 | 0.19 | 0.996 | I 68% |
| 71 | 1.40 to 1.51 | 1.18 | 0.26 | 0.995 | I 61% |
| 72 | 1.41 to 1.55 | 1.19 | 0.29 | 0.995 | I 66% |
| 73 | 1.42 to 1.57 | 1.17 | 0.31 | 0.995 | I 65% |
| 74 | 1.43 to 1.57 | 1.18 | 0.34 | 0.995 | I 64% |
| 75 | 1.46 to 1.59 | 1.11 | 0.26 | 0.995 | I 65% |
| 76 | 1.50 to 1.60 | 0.94 | 0.20 | 0.995 | I 60% |
| 77 | 1.53 to 1.61 | 1.15 | 0.20 | 0.995 | I 62% |
| 78 | 1.57 to 1.62 | 0.88 | 0.17 | 0.995 | I 65% |
| 79 | 1.58 to 1.63 | 0.85 | 0.14 | 0.994 | I 67% |
| 80 | 1.60 to 1.64 | 0.90 | 0.14 | 0.994 | I 67% |
| 81 | 1.63 to 1.66 | 0.86 | 0.14 | 0.994 | I 67% |
| 82 | 1.65 to 1.68 | 0.91 | 0.14 | 0.994 | I 69% |
| 83 | 1.67 to 1.70 | 0.99 | 0.14 | 0.994 | I 68% |
| 84 | 1.68 to 1.75 | 0.91 | 0.17 | 0.994 | I 77% |
| 85 | 1.69 to 1.77 | 0.80 | 0.19 | 0.994 | I 77% |
| 86 | 1.72 to 1.79 | 0.65 | 0.04 | 0.993 | I 75% |
| 87 | 1.74 to 1.81 | 0.69 | 0.07 | 0.993 | I 77% |
| 88 | 1.75 to 1.83 | 0.76 | 0.10 | 0.993 | I 79% |
| 89 | 1.76 to 1.85 | 0.70 | 0.05 | 0.993 | I 78% |
| 90 | 1.78 to 1.88 | 0.85 | 0.09 | 0.993 | I 79% |
| 91 | 1.80 to 1.89 | 0.80 | 0.04 | 0.993 | I 81% |
| 92 | 1.81 to 1.95 | 0.64 | 0.04 | 0.992 | I 85% |
| 93 | 1.83 to 1.97 | 0.68 | 0.04 | 0.992 | I 85% |
| 94 | 1.86 to 2.00 | 0.64 | 0.05 | 0.992 | I 86% |
| 95 | 1.88 to 2.02 | 0.70 | 0.05 | 0.992 | I 85% |
| 96 | 2.03 to 2.07 | 0.87 | 0.02 | 0.991 | I 84% |
| 97 | 2.10 to 2.23 | 0.89 | 0.13 | 0.990 | I 78% |
| 98 | 2.18 to 2.24 | 0.87 | 0.19 | 0.990 | I 84% |
| 99 | 2.21 to 2.29 | 0.90 | 0.12 | 0.989 | I 84% |
| 100 | 2.22 to 2.31 | 0.87 | 0.13 | 0.989 | I 85% |
| 101 | 2.25 to 2.35 | 0.84 | 0.12 | 0.989 | I 80% |
| 102 | 2.30 to 2.35 | 0.98 | 0.11 | 0.989 | I 87% |
| 103 | 2.35 to 2.44 | 1.01 | 0.07 | 0.988 | I 88% |
| 104 | 2.38 to 2.46 | 1.00 | 0.12 | 0.988 | I 84% |
| 105 | 2.40 to 2.47 | 0.81 | 0.03 | 0.987 | I 68% |
| 106 | 2.43 to 2.50 | 0.86 | 0.05 | 0.987 | I 62% |
| 107 | 2.46 to 2.53 | 0.94 | 0.05 | 0.987 | I 59% |
| 108 | 2.47 to 2.54 | 0.98 | 0.12 | 0.987 | I 60% |
| 109 | 2.73 to 2.76 | 1.06 | 0.02 | 0.984 | I 67% |
| 110 | 2.74 to 2.78 | 1.14 | 0.05 | 0.984 | I 75% |
| 111 | 2.76 to 2.82 | 1.25 | 0.04 | 0.984 | I 74% |
| 112 | 2.78 to 2.83 | 1.19 | 0.07 | 0.983 | I 66% |
| 113 | 2.80 to 2.84 | 1.27 | 0.04 | 0.983 | I 72% |
| 114 | 2.82 to 2.87 | 1.23 | 0.04 | 0.983 | I 75% |
| 115 | 2.87 to 2.90 | 0.93 | 0.09 | 0.982 | I 72% |
| 116 | 2.90 to 2.95 | 0.94 | 0.10 | 0.982 | I 75% |
| 117 | 2.96 to 2.98 | 0.65 | 0.03 | 0.981 | I 63% |
| 118 | 2.98 to 3.06 | 0.96 | 0.03 | 0.981 | I 79% |
| 119 | 3.01 to 3.09 | 0.93 | 0.03 | 0.980 | I 81% |
| 120 | 3.30 to 3.30 | 0.94 | 0.01 | 0.977 | I 58% |
| 121 | 3.41 to 3.42 | 0.71 | 0.01 | 0.975 | I 53% |
| 122 | 3.55 to 3.58 | 0.21 | 0.05 | 0.973 | Ag 49% |
| 123 | 3.61 to 3.63 | 0.65 | 0.02 | 0.973 | I 50% |
| 124 | 3.62 to 3.65 | 0.39 | 0.01 | 0.972 | I 50% |
| 125 | 3.69 to 3.72 | 0.75 | 0.07 | 0.971 | Ag 50% |
| 126 | 3.74 to 3.78 | 0.72 | 0.04 | 0.970 | I 49% |
| 127 | 4.05 to 4.06 | 0.36 | 0.00 | 0.966 | I 99% |
| 128 | 4.05 to 4.06 | 0.37 | 0.00 | 0.966 | I 99% |
| 129 | 4.08 to 4.10 | 0.38 | 0.00 | 0.965 | I 99% |
| 130 | 4.11 to 4.13 | 0.40 | 0.01 | 0.965 | I 98% |
| 131 | 4.12 to 4.14 | 0.30 | 0.02 | 0.964 | I 99% |
| 132 | 4.14 to 4.16 | 0.35 | 0.03 | 0.964 | I 97% |
| 133 | 4.58 to 4.60 | 0.32 | 0.01 | 0.956 | I 97% |
| 134 | 4.61 to 4.63 | 0.37 | 0.01 | 0.956 | I 96% |
| 135 | 4.63 to 4.65 | 0.38 | 0.01 | 0.955 | I 96% |
| 136 | 4.65 to 4.67 | 0.39 | 0.00 | 0.955 | I 96% |
| 137 | 4.67 to 4.68 | 0.42 | 0.01 | 0.955 | I 96% |
| 138 | 4.68 to 4.69 | 0.41 | 0.01 | 0.954 | I 96% |
| 139 | 5.24 to 5.26 | 0.36 | 0.02 | 0.943 | In 50% |
| 140 | 5.28 to 5.34 | 0.34 | 0.04 | 0.942 | In 52% |
| 141 | 5.29 to 5.38 | 0.28 | 0.01 | 0.941 | In 54% |
| 142 | 5.30 to 5.39 | 0.29 | 0.01 | 0.941 | In 54% |
| 143 | 5.33 to 5.42 | 0.27 | 0.02 | 0.941 | In 54% |
| 144 | 5.35 to 5.43 | 0.28 | 0.02 | 0.940 | In 55% |
| 145 | 5.37 to 5.44 | 0.28 | 0.02 | 0.940 | In 55% |
| 146 | 5.44 to 5.46 | 0.28 | 0.02 | 0.939 | In 55% |
| 147 | 5.46 to 5.47 | 0.29 | 0.02 | 0.939 | In 55% |
| 148 | 5.48 to 5.50 | 0.21 | 0.02 | 0.938 | In 55% |
| 149 | 5.52 to 5.63 | 0.27 | 0.01 | 0.937 | In 56% |
| 150 | 5.54 to 5.64 | 0.27 | 0.01 | 0.936 | In 56% |
| 151 | 5.72 to 5.77 | 0.35 | 0.05 | 0.932 | In 59% |
| 152 | 5.75 to 5.80 | 0.33 | 0.06 | 0.932 | In 59% |
| 153 | 5.77 to 5.82 | 0.39 | 0.02 | 0.931 | In 59% |
| 154 | 5.83 to 5.90 | 0.32 | 0.06 | 0.930 | In 60% |
| 155 | 5.87 to 5.91 | 0.39 | 0.04 | 0.929 | In 60% |
| 156 | 5.97 to 6.00 | 0.37 | 0.02 | 0.927 | In 60% |
| 157 | 6.10 to 6.11 | 0.31 | 0.01 | 0.924 | Au 52% |
| 158 | 6.12 to 6.14 | 0.33 | 0.01 | 0.923 | Au 51% |
| 159 | 6.15 to 6.16 | 0.30 | 0.00 | 0.923 | Au 51% |
| 160 | 6.16 to 6.17 | 0.31 | 0.00 | 0.923 | Au 51% |
| 161 | 6.17 to 6.18 | 0.31 | 0.00 | 0.923 | Au 51% |
| 162 | 6.18 to 6.20 | 0.31 | 0.00 | 0.922 | Au 51% |
| 163 | 7.16 to 7.42 | 0.72 | 0.13 | 0.894 | Li 90% |
| 164 | 7.20 to 7.44 | 0.69 | 0.10 | 0.893 | Li 90% |
| 165 | 7.31 to 7.60 | 0.80 | 0.02 | 0.890 | Li 94% |
| 166 | 7.79 to 7.90 | 0.81 | 0.01 | 0.878 | Li 89% |
| 167 | 8.20 to 8.28 | 1.17 | 0.13 | 0.867 | Li 95% |
| 168 | 8.22 to 8.34 | 1.15 | 0.12 | 0.865 | Li 95% |
| 169 | 8.37 to 8.40 | 1.13 | 0.07 | 0.863 | Li 96% |
| 170 | 8.42 to 8.45 | 1.14 | 0.09 | 0.861 | Li 96% |
| 171 | 8.47 to 8.56 | 1.13 | 0.07 | 0.859 | Li 95% |
| 172 | 8.51 to 8.69 | 1.15 | 0.04 | 0.857 | Li 96% |
| 173 | 8.56 to 8.76 | 1.05 | 0.03 | 0.855 | Li 96% |
| 174 | 8.99 to 9.02 | 1.20 | 0.02 | 0.844 | Li 96% |
| 175 | 9.10 to 9.13 | 1.18 | 0.01 | 0.840 | Li 96% |
| 176 | 9.20 to 9.32 | 0.93 | 0.01 | 0.835 | Li 96% |
| 177 | 9.45 to 9.47 | 1.40 | 0.08 | 0.829 | Li 96% |
| 178 | 9.47 to 9.55 | 1.43 | 0.03 | 0.828 | Li 95% |
| 179 | 9.49 to 9.70 | 0.81 | 0.11 | 0.825 | Li 97% |
| 180 | 9.86 to 9.93 | 1.33 | 0.00 | 0.815 | Li 96% |

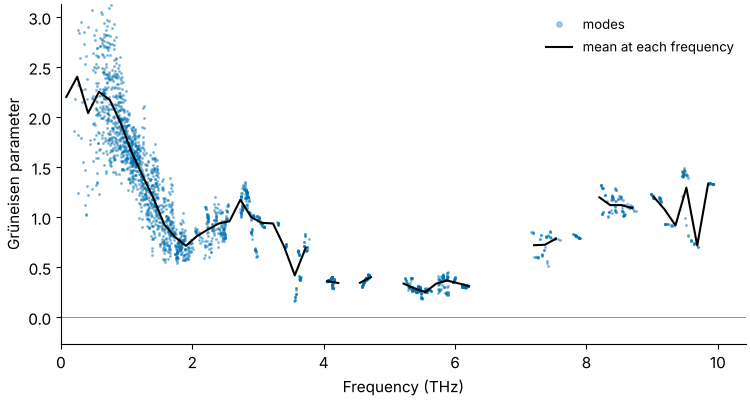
The volume Grüneisen parameters of 2,500 modes of S97 picked at random from the mesh, of which 10 lie outside the plot. A positive one softens as the crystal swells. Modes with a negative one hold 0.0% of the heat capacity at 300 K.

#### Expansion to first order

Warming at a fixed cell builds up a thermal pressure, positive in compression, whose slope with temperature is Σ c·γᵢ/V over the modes, where c is a mode's heat capacity. Letting the cell yield turns that into α = S·Σ c·γ/V. At 300 K, Cv = 2.9076 k per atom and V = 36.226 Å³ per atom, so Cv/V = 1.1082 MPa/K.

| Direction | γ, weighted by heat capacity | Thermal pressure's slope (MPa/K) | α (10⁻⁶/K) |
| --- | --- | --- | --- |
| xx | 1.162 | 1.287 | 24.72 |
| yy | 1.244 | 1.378 | 45.47 |
| zz | 1.066 | 1.181 | 34.86 |
| yz | −0.089 | −0.099 | −21.83 |
| xz | −0.081 | −0.090 | −11.41 |
| xy | 0.141 | 0.156 | 22.35 |

The first three add up to a volume coefficient of 105.1×10⁻⁶/K, and the shears are engineering strains. The tensor's principal values are 19.8, 28.2, 57.1×10⁻⁶/K. Zero-point motion alone swells the static cell by 0.56% in volume. The heat capacity at constant pressure adds T·V·α·C·α, which is 0.1120 k per atom at 300 K.

| T (K) | γ = αBV/Cv | α along a (10⁻⁶/K) | along b | along c | α volume | Volume over the static one (%) | Cp (J/(K mol of atoms)) |
| --- | --- | --- | --- | --- | --- | --- | --- |
| 30 | 1.561 | 14.82 | 28.05 | 32.33 | 65.01 | 0.664 | 11.084 |
| 40 | 1.469 | 17.47 | 31.43 | 36.31 | 74.17 | 0.734 | 13.450 |
| 50 | 1.402 | 18.93 | 33.59 | 39.01 | 80.11 | 0.811 | 15.251 |
| 75 | 1.293 | 20.86 | 36.99 | 42.90 | 88.98 | 1.023 | 18.424 |
| 100 | 1.236 | 22.02 | 39.32 | 44.86 | 94.18 | 1.253 | 20.463 |
| 125 | 1.205 | 22.82 | 41.02 | 45.96 | 97.58 | 1.493 | 21.822 |
| 150 | 1.186 | 23.40 | 42.26 | 46.63 | 99.89 | 1.740 | 22.758 |
| 200 | 1.167 | 24.11 | 43.82 | 47.37 | 102.67 | 2.247 | 23.931 |
| 250 | 1.158 | 24.51 | 44.69 | 47.73 | 104.17 | 2.765 | 24.630 |
| 300 | 1.152 | 24.74 | 45.21 | 47.94 | 105.05 | 3.288 | 25.107 |
| 350 | 1.149 | 24.89 | 45.55 | 48.07 | 105.61 | 3.815 | 25.467 |
| 400 | 1.147 | 24.99 | 45.77 | 48.15 | 105.98 | 4.344 | 25.762 |
| 450 | 1.146 | 25.06 | 45.93 | 48.21 | 106.25 | 4.874 | 26.017 |
| 500 | 1.145 | 25.11 | 46.04 | 48.25 | 106.44 | 5.406 | 26.246 |

Under 30 K the mesh is too coarse for the few modes that count. By 600 K the strain from warming has passed 1.7% in the mean or 3% in one direction, and a theory of first order gives no value.

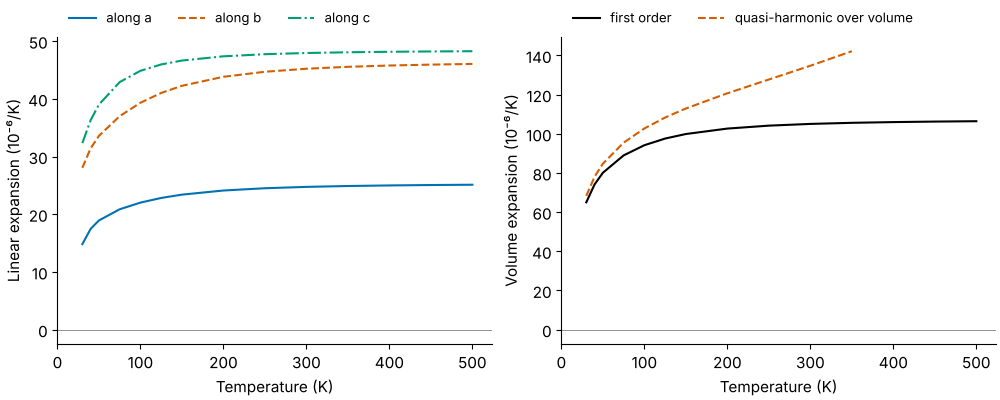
The coefficients of thermal expansion of S97, along the conventional cell's axes to first order (left) and of its volume (right). The first-order curves end before the strain from warming passes 1.7% in the mean or 3% in one direction. The quasi-harmonic curve ends where its least free energy leaves the volumes in the fit, or at 1,000 K.

#### The quasi-harmonic approximation over volume

At each of these volumes the cell's shape and the atoms were relaxed in the static potential, and the phonons were calculated again. Energies are in meV per atom, the static one being measured from the static minimum.

| Change (%) | Volume (Å³/atom) | Static energy | Static pressure (GPa) | Lowest mode (THz) | Mean (THz) | Phonons' free energy at 0 K | 300 K | 600 K | 900 K | In the fit |
| --- | --- | --- | --- | --- | --- | --- | --- | --- | --- | --- |
| −3.5 | 34.958 | 1.87 | 0.500 | 0.06 | 3.099 | 19.23 | −78.89 | −267.26 | −495.77 | yes |
| −2.0 | 35.501 | 0.58 | 0.267 | 0.05 | 3.057 | 18.96 | −80.27 | −269.98 | −499.83 | yes |
| −1.0 | 35.863 | 0.14 | 0.127 | 0.05 | 3.030 | 18.80 | −81.19 | −271.79 | −502.54 | yes |
| 0.0 | 36.226 | 0.00 | 0.000 | 0.05 | 3.004 | 18.64 | −82.11 | −273.58 | −505.22 | yes |
| 1.0 | 36.588 | 0.13 | −0.116 | 0.04 | 2.980 | 18.49 | −83.01 | −275.36 | −507.88 | yes |
| 2.0 | 36.950 | 0.51 | −0.221 | 0.04 | 2.957 | 18.34 | −83.90 | −277.12 | −510.52 | yes |
| 3.5 | 37.494 | 1.51 | −0.360 | 0.03 | 2.924 | 18.14 | −85.22 | −279.72 | −514.39 | yes |
| 5.0 | 38.037 | 2.93 | −0.477 | 0.02 | 2.894 | 17.96 | −86.49 | −282.22 | −518.14 | yes |
| 7.0 | 38.761 | 5.38 | −0.601 | 0.02i | 2.859 | 17.73 | −88.18 | −285.57 | −523.14 | no |
| 9.5 | 39.667 | 9.12 | −0.712 | 0.04i | 2.823 | 17.51 | −89.86 | −288.82 | −527.96 | no |

Modes that are imaginary or under 0.1 THz are left out of the sums, and take their entropy with them. So the fit uses the longest run of volumes round the static one in which a real lowest mode keeps a third of its frequency, the share that is left out changes by under 0.05%, the cell relaxed, and the results lie on smooth curves.

The static energy is fitted by a third-order Birch–Murnaghan curve, which gives the calculated pressures within 0.01 GPa, and the phonons' free energy by a parabola, which misses it at 300 K by at most 0.010 meV per atom. Their sum F is least at the equilibrium volume. There B = V·∂²F/∂V², α = (∂s/∂V)/B with s the entropy, and Cp = Cv + T·V·B·α².

| T (K) | Volume (Å³/atom) | B (GPa) | α volume (10⁻⁶/K) | The same to first order | Cp (J/(K mol of atoms)) |
| --- | --- | --- | --- | --- | --- |
| 0 | 36.4296 | 11.9 | 0.0 | 0.0 | 0.000 |
| 50 | 36.5250 | 11.6 | 84.7 | 80.1 | 15.303 |
| 75 | 36.6082 | 11.3 | 95.5 | 89.0 | 18.479 |
| 100 | 36.6990 | 11.1 | 102.7 | 94.2 | 20.526 |
| 125 | 36.7960 | 10.9 | 108.3 | 97.6 | 21.893 |
| 150 | 36.8976 | 10.6 | 112.9 | 99.9 | 22.841 |
| 200 | 37.1139 | 10.1 | 120.7 | 102.7 | 24.044 |
| 250 | 37.3456 | 9.6 | 127.7 | 104.2 | 24.791 |
| 300 | 37.5912 | 9.1 | 134.7 | 105.1 | 25.336 |
| 350 | 37.8522 | 8.6 | 142.2 | 105.6 | 25.790 |

By 400 K the least free energy has left the volumes in the fit, and no value is given.

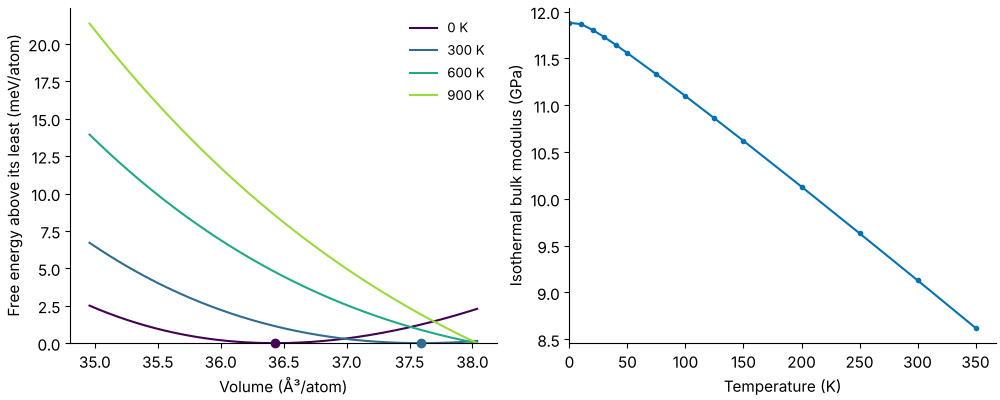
The fitted quasi-harmonic free energy of S97 against volume, each curve measured from its own lowest value, with a dot on each minimum that lies inside the range (left). The bulk modulus is the curvature at the minimum (right).

#### Error bars

The first-order calculation was repeated with a supercell of 180 atoms, a mesh of 10×4×4 and strains of ±1.0%. Its lowest mode is 0.06 THz. At 300 K the two runs give the following.

| Run | α along a (10⁻⁶/K) | along b | along c | α volume | γ = αBV/Cv | Static B (GPa) | Cp (J/(K mol of atoms)) | Entropy (J/(K mol of atoms)) |
| --- | --- | --- | --- | --- | --- | --- | --- | --- |
| Main | 24.74 | 45.21 | 47.94 | 105.05 | 1.15 | 12.16 | 25.11 | 52.14 |
| Repeated | 24.06 | 45.45 | 48.54 | 105.20 | 1.15 | 12.16 | 25.11 | 52.14 |

The fit over volume was repeated without an outer volume.

| Fit | B (GPa) | α volume (10⁻⁶/K) |
| --- | --- | --- |
| All volumes | 9.13 | 134.74 |
| Without the smallest | 9.18 | 133.46 |

The potential was tested against r²SCAN+rVV10 in a cell of 60 atoms of S97, at rest and with every atom moved at random by about 0.06 Å along each axis, one way and then the opposite way. The part of the forces that changes sign is harmonic, and the part that keeps its sign is anharmonic.

| Part | DFT's rms force (eV/Å) | The potential's over DFT's, by least squares | Rms miss |
| --- | --- | --- | --- |
| Harmonic | 0.4881 | 1.00 | 2% |
| Anharmonic | 0.1335 | 1.02 | 5% |

Scaling each set of constants to match DFT gives a further row. The expansion goes as the cubic constants over the square of the harmonic ones, γ as their plain ratio, B as the harmonic ones, and the entropy as −1.5R times their logarithm.

| Value | Source | Arithmetic | Change |
| --- | --- | --- | --- |
| Volume expansion, first order (10⁻⁶/K) | mesh and strain | 105.20 − 105.05 | 0.15 |
| Volume expansion, first order (10⁻⁶/K) | the two theories | 134.74 − 105.05 | 29.69 |
| Volume expansion, first order (10⁻⁶/K) | the potential against DFT | 105.05 × (1.00²/1.02 − 1) | −2.06 |
| Volume expansion, quasi-harmonic over volume (10⁻⁶/K) | the two theories | 105.05 − 134.74 | −29.69 |
| Volume expansion, quasi-harmonic over volume (10⁻⁶/K) | the fit's range | 133.46 − 134.74 | −1.28 |
| Volume expansion, quasi-harmonic over volume (10⁻⁶/K) | the potential against DFT | 134.74 × (1.00²/1.02 − 1) | −2.64 |
| Grüneisen parameter, αBV/Cv | mesh and strain | 1.15 − 1.15 | 0.00 |
| Grüneisen parameter, αBV/Cv | the two theories | 29.69 × 0.0110, which is BV/Cv in 10⁶ K | 0.33 |
| Grüneisen parameter, αBV/Cv | the potential against DFT | 1.15 × (1.00/1.02 − 1) | −0.02 |
| Cp (J/(K mol of atoms)) | mesh and strain | 25.11 − 25.11 | 0.00 |
| Cp (J/(K mol of atoms)) | the expansion's bar | 2 × 29.76/105.05 × 0.93, which is Cp − Cv | 0.53 |
| Vibrational entropy (J/(K mol of atoms)) | mesh and strain | 52.14 − 52.14 | 0.00 |
| Vibrational entropy (J/(K mol of atoms)) | the potential against DFT | 1.5R × ln 1.00 | 0.00 |
| Static bulk modulus (GPa) | mesh and strain | 12.16 − 12.16 | 0.00 |
| Static bulk modulus (GPa) | the potential against DFT | 12.16 × (1/1.00 − 1) | 0.00 |
| Bulk modulus, quasi-harmonic over volume (GPa) | the fit's range | 9.18 − 9.13 | 0.05 |
| Bulk modulus, quasi-harmonic over volume (GPa) | the potential against DFT | 9.13 × (1/1.00 − 1) | 0.00 |

A value's bar is the root of the sum of the squares of its changes, and at least one in the last place that is printed.

### The polymorph's values

| At 300 K | Value | Error bar | The bar covers |
| --- | --- | --- | --- |
| Volume expansion, first order (10⁻⁶/K) | 105.1 | ±29.8 | mesh and strain; the two theories; the potential against DFT |
| Volume expansion, quasi-harmonic over volume (10⁻⁶/K) | 134.7 | ±29.8 | the two theories; the fit's range; the potential against DFT |
| Grüneisen parameter, αBV/Cv | 1.15 | ±0.33 | mesh and strain; the two theories; the potential against DFT |
| Cp (J/(K mol of atoms)) | 25.11 | ±0.53 | mesh and strain; the expansion's bar |
| Vibrational entropy (J/(K mol of atoms)) | 52.14 | ±0.01 | mesh and strain; the potential against DFT |
| Static bulk modulus (GPa) | 12.2 | ±0.1 | mesh and strain; the potential against DFT |
| Bulk modulus, quasi-harmonic over volume (GPa) | 9.1 | ±0.1 | the fit's range; the potential against DFT |
| Cp (J/(g K)) | 0.211 | ±0.004 | mesh and strain; the expansion's bar |
| Debye temperature of the hot limit, from the mean square frequency (K) | 242 | not calculated | nothing |

The linear expansion of S97 at 300 K, to first order and in 10⁻⁶/K, is:

| Run | Along a | Along b | Along c | Least principal value | Middle | Greatest |
| --- | --- | --- | --- | --- | --- | --- |
| Main | 24.7 | 45.2 | 47.9 | 19.8 | 28.2 | 57.1 |
| Repeated with other settings | 24.1 | 45.5 | 48.5 | 19.8 | 28.3 | 57.1 |

As a test, six supercells were drawn from the harmonic phonons' own distribution of displacements, with zero-point motion. This is the rms force that the harmonic constants miss in them, as a share of the whole, at the first of 100, 300 and 600 K where it passes 40%. A large share need not shift an element's mean frequency much.

| T (K) | All atoms of S97 | Li | Ag | In | I | Au |
| --- | --- | --- | --- | --- | --- | --- |
| 300 | 50% | 39% | 70% | 29% | 37% | 69% |

No bar covers anharmonicity beyond the quasi-harmonic level or the functional's error. The test against DFT enters only as overall ratios of the forces in a fixed cell, and strains nothing, so the potential's error can be far over these bars, most of all in the bulk modulus. In S97 50% of the rms force at 300 K isn't harmonic, so its values at that temperature and above are rough. No separate long-range electric term is added to the phonons, so the splitting of longitudinal from transverse optical modes is missing at Γ and rough near it. Values above room temperature assume that the phase survives.

## Thermal conductivity of the lattice of polymorph S97

The phonons here are calculated in the learned interatomic potential that was used for the structure search.

Phonons carry heat in two ways. Each mode travels as a particle until it is scattered, which gives κ = Σ c·v·v·τ/V from its heat capacity c, group velocity v and lifetime τ. Where branches lie closer together than their widths, heat also passes between them like a wave. That second part, the coherence, comes from the terms of the Green–Kubo formula that join two different branches at one wave vector, each weighted by a Lorentzian of their difference in frequency with the sum of their widths. It is negligible in simple crystals, but its share grows with temperature, and it can dominate in large or soft cells. Both need the modes' widths, and so the cubic part of the energy.

### Polymorph S97

The structure (60 atoms in the primitive cell) is at rest in the potential, and its harmonic constants come from a supercell of 180 atoms.

#### How anharmonic it is

Six supercells were drawn at each temperature from the harmonic phonons' own distribution of displacements, with zero-point motion and without modes under 0.3 THz. The measure is the rms of the force that the harmonic constants miss, over the rms of the whole force. Perturbation theory is taken here to be rough where that passes 0.4.

| T (K) | All atoms | Li | Ag | In | I | Au |
| --- | --- | --- | --- | --- | --- | --- |
| 100 | 0.215 | 0.276 | 0.385 | 0.166 | 0.204 | 0.208 |
| 300 | 0.501 | 0.388 | 0.695 | 0.290 | 0.368 | 0.695 |
| 600 | 0.580 | 0.551 | 0.775 | 0.395 | 0.519 | 0.699 |

#### Third-order force constants

Each atom of the primitive cell was moved by ±0.03 Å along each axis, together with each atom within 6.96 Å of it, in a supercell of 180 atoms. That took 82,728 supercells. From the force F on a third atom, Φ = −[F(+,+) − F(+,−) − F(−,+) + F(−,−)]/(4h²), where h is the step. The constants were kept for the 42,594 ordered sets of three atoms, the first in the primitive cell, that all lie within that range of one another. They should not depend on the order of the three, and averaging over the orders changed them by 0.54%. They should also sum to zero over any one atom, since moving the whole crystal costs nothing. The cut-off breaks that rule slightly, and restoring it changed them by 0.44%.

#### Widths

A mode decays into two others, or merges with one, at a rate given by the golden rule, and its width is that rate over 2π. The sum runs over a mesh of 72 wave vectors, of which 37 are distinct, with tetrahedra for the conservation of energy. Natural isotopes add a width that doesn't depend on temperature. Widths here are full widths in THz, and a lifetime is τ = 1/(2π × width). These are the optical modes at Γ. The rule fails for a mode that is wider than its frequency, and overstates the isotopes' width in a flat branch. No separate long-range electric term is added to the phonons, so the splitting of longitudinal from transverse optical modes is missing at Γ and rough near it.

| Mode | THz | Width at 100 K | 300 K | 600 K | From isotopes | Lifetime at 300 K (ps) |
| --- | --- | --- | --- | --- | --- | --- |
| 4 | 0.47 | 0.0123 | 0.0377 | 0.0756 | 0.0000 | 4.22 |
| 5 | 0.48 | 0.0071 | 0.0218 | 0.0436 | 0.0000 | 7.31 |
| 6 | 0.49 | 0.0090 | 0.0276 | 0.0553 | 0.0000 | 5.77 |
| 7 | 0.52 | 0.0195 | 0.0599 | 0.1202 | 0.0000 | 2.65 |
| 8 | 0.53 | 0.0143 | 0.0438 | 0.0878 | 0.0000 | 3.63 |
| 9 | 0.53 | 0.0148 | 0.0455 | 0.0912 | 0.0000 | 3.50 |
| 10 | 0.59 | 0.0207 | 0.0637 | 0.1278 | 0.0000 | 2.50 |
| 11 | 0.61 | 0.0136 | 0.0417 | 0.0837 | 0.0000 | 3.81 |
| 12 | 0.61 | 0.0139 | 0.0428 | 0.0858 | 0.0000 | 3.72 |
| 13 | 0.63 | 0.0164 | 0.0503 | 0.1008 | 0.0000 | 3.16 |
| 14 | 0.63 | 0.0249 | 0.0765 | 0.1533 | 0.0000 | 2.08 |
| 15 | 0.66 | 0.0176 | 0.0550 | 0.1104 | 0.0000 | 2.89 |
| 16 | 0.67 | 0.0297 | 0.0971 | 0.1959 | 0.0000 | 1.64 |
| 17 | 0.69 | 0.0165 | 0.0509 | 0.1020 | 0.0000 | 3.13 |
| 18 | 0.76 | 0.0217 | 0.0667 | 0.1337 | 0.0000 | 2.39 |
| 19 | 0.77 | 0.0157 | 0.0490 | 0.0984 | 0.0000 | 3.25 |
| 20 | 0.78 | 0.0255 | 0.0786 | 0.1577 | 0.0000 | 2.02 |
| 21 | 0.80 | 0.0322 | 0.0994 | 0.1993 | 0.0000 | 1.60 |
| 22 | 0.81 | 0.0280 | 0.0862 | 0.1728 | 0.0000 | 1.85 |
| 23 | 0.82 | 0.0187 | 0.0576 | 0.1156 | 0.0000 | 2.76 |
| 24 | 0.83 | 0.0172 | 0.0528 | 0.1059 | 0.0000 | 3.01 |
| 25 | 0.84 | 0.0127 | 0.0393 | 0.0789 | 0.0000 | 4.04 |
| 26 | 0.85 | 0.0177 | 0.0545 | 0.1093 | 0.0000 | 2.92 |
| 27 | 0.85 | 0.0191 | 0.0591 | 0.1186 | 0.0000 | 2.69 |
| 28 | 0.86 | 0.0113 | 0.0348 | 0.0699 | 0.0000 | 4.57 |
| 29 | 0.90 | 0.0135 | 0.0416 | 0.0834 | 0.0000 | 3.83 |
| 30 | 0.91 | 0.0196 | 0.0607 | 0.1219 | 0.0000 | 2.62 |
| 31 | 0.92 | 0.0133 | 0.0416 | 0.0835 | 0.0000 | 3.83 |
| 32 | 0.92 | 0.0111 | 0.0345 | 0.0692 | 0.0000 | 4.62 |
| 33 | 0.94 | 0.0149 | 0.0472 | 0.0950 | 0.0000 | 3.37 |
| 34 | 0.94 | 0.0120 | 0.0376 | 0.0757 | 0.0000 | 4.23 |
| 35 | 0.96 | 0.0158 | 0.0492 | 0.0988 | 0.0000 | 3.24 |
| 36 | 0.98 | 0.0282 | 0.0887 | 0.1785 | 0.0000 | 1.79 |
| 37 | 0.99 | 0.0192 | 0.0598 | 0.1201 | 0.0000 | 2.66 |
| 38 | 1.00 | 0.0234 | 0.0720 | 0.1445 | 0.0000 | 2.21 |
| 39 | 1.02 | 0.0202 | 0.0627 | 0.1260 | 0.0000 | 2.54 |
| 40 | 1.04 | 0.0169 | 0.0528 | 0.1062 | 0.0000 | 3.01 |
| 41 | 1.05 | 0.0214 | 0.0677 | 0.1365 | 0.0000 | 2.35 |
| 42 | 1.06 | 0.0183 | 0.0567 | 0.1138 | 0.0000 | 2.81 |
| 43 | 1.07 | 0.0246 | 0.0775 | 0.1557 | 0.0000 | 2.05 |
| 44 | 1.09 | 0.0288 | 0.0890 | 0.1786 | 0.0000 | 1.79 |
| 45 | 1.11 | 0.0279 | 0.0888 | 0.1786 | 0.0000 | 1.79 |
| 46 | 1.12 | 0.0335 | 0.1070 | 0.2154 | 0.0000 | 1.49 |
| 47 | 1.12 | 0.0238 | 0.0737 | 0.1479 | 0.0000 | 2.16 |
| 48 | 1.14 | 0.0240 | 0.0763 | 0.1538 | 0.0000 | 2.09 |
| 49 | 1.15 | 0.0197 | 0.0608 | 0.1219 | 0.0000 | 2.62 |
| 50 | 1.16 | 0.0223 | 0.0690 | 0.1384 | 0.0000 | 2.31 |
| 51 | 1.17 | 0.0236 | 0.0731 | 0.1466 | 0.0000 | 2.18 |
| 52 | 1.18 | 0.0180 | 0.0556 | 0.1116 | 0.0000 | 2.86 |
| 53 | 1.20 | 0.0286 | 0.0887 | 0.1781 | 0.0000 | 1.79 |
| 54 | 1.24 | 0.0246 | 0.0761 | 0.1529 | 0.0000 | 2.09 |
| 55 | 1.27 | 0.0433 | 0.1322 | 0.2648 | 0.0001 | 1.20 |
| 56 | 1.28 | 0.0359 | 0.1103 | 0.2211 | 0.0000 | 1.44 |
| 57 | 1.29 | 0.0264 | 0.0810 | 0.1626 | 0.0000 | 1.96 |
| 58 | 1.32 | 0.0474 | 0.1461 | 0.2931 | 0.0000 | 1.09 |
| 59 | 1.33 | 0.0231 | 0.0711 | 0.1426 | 0.0000 | 2.24 |
| 60 | 1.34 | 0.0288 | 0.0881 | 0.1767 | 0.0000 | 1.81 |
| 61 | 1.35 | 0.0388 | 0.1206 | 0.2421 | 0.0000 | 1.32 |
| 62 | 1.39 | 0.0287 | 0.0882 | 0.1769 | 0.0000 | 1.80 |
| 63 | 1.40 | 0.0398 | 0.1212 | 0.2429 | 0.0000 | 1.31 |
| 64 | 1.41 | 0.0538 | 0.1629 | 0.3260 | 0.0000 | 0.977 |
| 65 | 1.42 | 0.0841 | 0.2530 | 0.5063 | 0.0000 | 0.629 |
| 66 | 1.43 | 0.0557 | 0.1683 | 0.3369 | 0.0000 | 0.946 |
| 67 | 1.45 | 0.0515 | 0.1558 | 0.3118 | 0.0000 | 1.02 |
| 68 | 1.46 | 0.0464 | 0.1410 | 0.2825 | 0.0000 | 1.13 |
| 69 | 1.49 | 0.0350 | 0.1070 | 0.2146 | 0.0000 | 1.49 |
| 70 | 1.50 | 0.0283 | 0.0863 | 0.1731 | 0.0000 | 1.84 |
| 71 | 1.51 | 0.0272 | 0.0889 | 0.1802 | 0.0000 | 1.79 |
| 72 | 1.55 | 0.0553 | 0.1685 | 0.3376 | 0.0000 | 0.945 |
| 73 | 1.57 | 0.0306 | 0.0930 | 0.1864 | 0.0000 | 1.71 |
| 74 | 1.58 | 0.0335 | 0.1009 | 0.2019 | 0.0000 | 1.58 |
| 75 | 1.58 | 0.0387 | 0.1164 | 0.2328 | 0.0000 | 1.37 |
| 76 | 1.60 | 0.0389 | 0.1172 | 0.2346 | 0.0000 | 1.36 |
| 77 | 1.60 | 0.0315 | 0.0947 | 0.1894 | 0.0000 | 1.68 |
| 78 | 1.61 | 0.0224 | 0.0681 | 0.1364 | 0.0000 | 2.34 |
| 79 | 1.62 | 0.0522 | 0.1571 | 0.3143 | 0.0000 | 1.01 |
| 80 | 1.62 | 0.0649 | 0.1955 | 0.3913 | 0.0000 | 0.814 |
| 81 | 1.64 | 0.0320 | 0.0963 | 0.1926 | 0.0000 | 1.65 |
| 82 | 1.66 | 0.0509 | 0.1538 | 0.3078 | 0.0000 | 1.03 |
| 83 | 1.68 | 0.0485 | 0.1459 | 0.2919 | 0.0000 | 1.09 |
| 84 | 1.68 | 0.0450 | 0.1361 | 0.2725 | 0.0000 | 1.17 |
| 85 | 1.69 | 0.0730 | 0.2208 | 0.4421 | 0.0000 | 0.721 |
| 86 | 1.73 | 0.0384 | 0.1167 | 0.2339 | 0.0000 | 1.36 |
| 87 | 1.74 | 0.0366 | 0.1105 | 0.2213 | 0.0000 | 1.44 |
| 88 | 1.76 | 0.0232 | 0.0700 | 0.1401 | 0.0000 | 2.27 |
| 89 | 1.77 | 0.0300 | 0.0909 | 0.1821 | 0.0000 | 1.75 |
| 90 | 1.79 | 0.0260 | 0.0796 | 0.1599 | 0.0000 | 2.00 |
| 91 | 1.80 | 0.0432 | 0.1308 | 0.2620 | 0.0000 | 1.22 |
| 92 | 1.82 | 0.0207 | 0.0619 | 0.1239 | 0.0000 | 2.57 |
| 93 | 1.84 | 0.0200 | 0.0618 | 0.1241 | 0.0000 | 2.58 |
| 94 | 1.85 | 0.0202 | 0.0626 | 0.1258 | 0.0000 | 2.54 |
| 95 | 1.87 | 0.0215 | 0.0650 | 0.1302 | 0.0000 | 2.45 |
| 96 | 2.03 | 0.0324 | 0.1040 | 0.2107 | 0.0000 | 1.53 |
| 97 | 2.19 | 0.0280 | 0.0846 | 0.1693 | 0.0000 | 1.88 |
| 98 | 2.20 | 0.0277 | 0.0885 | 0.1787 | 0.0000 | 1.80 |
| 99 | 2.29 | 0.1136 | 0.3451 | 0.6912 | 0.0000 | 0.461 |
| 100 | 2.30 | 0.0460 | 0.1409 | 0.2826 | 0.0000 | 1.13 |
| 101 | 2.35 | 0.0298 | 0.0900 | 0.1803 | 0.0000 | 1.77 |
| 102 | 2.35 | 0.0630 | 0.1899 | 0.3801 | 0.0000 | 0.838 |
| 103 | 2.37 | 0.0897 | 0.2751 | 0.5517 | 0.0001 | 0.578 |
| 104 | 2.39 | 0.1569 | 0.4793 | 0.9604 | 0.0007 | 0.332 |
| 105 | 2.40 | 0.2036 | 0.6203 | 1.2429 | 0.0001 | 0.257 |
| 106 | 2.44 | 0.1140 | 0.3477 | 0.6968 | 0.0003 | 0.457 |
| 107 | 2.46 | 0.1441 | 0.4371 | 0.8753 | 0.0003 | 0.364 |
| 108 | 2.48 | 0.0735 | 0.2291 | 0.4607 | 0.0004 | 0.694 |
| 109 | 2.73 | 0.0887 | 0.2762 | 0.5548 | 0.0009 | 0.574 |
| 110 | 2.74 | 0.0604 | 0.1801 | 0.3601 | 0.0001 | 0.883 |
| 111 | 2.76 | 0.0584 | 0.1764 | 0.3531 | 0.0007 | 0.899 |
| 112 | 2.78 | 0.0800 | 0.2403 | 0.4807 | 0.0021 | 0.657 |
| 113 | 2.80 | 0.0572 | 0.1734 | 0.3472 | 0.0001 | 0.918 |
| 114 | 2.82 | 0.0596 | 0.1802 | 0.3606 | 0.0077 | 0.847 |
| 115 | 2.87 | 0.0581 | 0.1715 | 0.3426 | 0.0004 | 0.925 |
| 116 | 2.91 | 0.1226 | 0.3718 | 0.7445 | 0.0048 | 0.423 |
| 117 | 2.96 | 0.0868 | 0.2608 | 0.5218 | 0.0009 | 0.608 |
| 118 | 2.98 | 0.1033 | 0.3065 | 0.6124 | 0.0010 | 0.518 |
| 119 | 3.01 | 0.0917 | 0.2726 | 0.5448 | 0.0000 | 0.584 |
| 120 | 3.30 | 0.2198 | 0.6403 | 1.2771 | 0.0342 | 0.236 |
| 121 | 3.42 | 0.1420 | 0.4148 | 0.8275 | 0.0424 | 0.348 |
| 122 | 3.55 | 0.1454 | 0.4215 | 0.8402 | 0.0052 | 0.373 |
| 123 | 3.61 | 0.1074 | 0.3176 | 0.6346 | 0.0140 | 0.480 |
| 124 | 3.62 | 0.1346 | 0.4075 | 0.8163 | 0.0114 | 0.380 |
| 125 | 3.72 | 0.1827 | 0.5304 | 1.0575 | 0.0171 | 0.291 |
| 126 | 3.78 | 0.1167 | 0.3376 | 0.6728 | 0.0096 | 0.458 |
| 127 | 4.05 | 0.0136 | 0.0413 | 0.0827 | 0.0000 | 3.86 |
| 128 | 4.05 | 0.0142 | 0.0437 | 0.0876 | 0.0000 | 3.65 |
| 129 | 4.09 | 0.0095 | 0.0295 | 0.0594 | 0.0000 | 5.39 |
| 130 | 4.11 | 0.0112 | 0.0343 | 0.0689 | 0.0000 | 4.63 |
| 131 | 4.12 | 0.0151 | 0.0446 | 0.0891 | 0.0000 | 3.57 |
| 132 | 4.14 | 0.0065 | 0.0200 | 0.0402 | 0.0000 | 7.95 |
| 133 | 4.60 | 0.0191 | 0.0552 | 0.1101 | 0.0001 | 2.88 |
| 134 | 4.63 | 0.0223 | 0.0641 | 0.1277 | 0.0002 | 2.48 |
| 135 | 4.65 | 0.0391 | 0.1105 | 0.2197 | 0.0013 | 1.42 |
| 136 | 4.67 | 0.0338 | 0.0956 | 0.1901 | 0.0002 | 1.66 |
| 137 | 4.68 | 0.0410 | 0.1164 | 0.2317 | 0.0003 | 1.36 |
| 138 | 4.69 | 0.0390 | 0.1115 | 0.2219 | 0.0000 | 1.43 |
| 139 | 5.24 | 0.0123 | 0.0411 | 0.0832 | 0.0036 | 3.56 |
| 140 | 5.28 | 0.0077 | 0.0228 | 0.0457 | 0.0010 | 6.68 |
| 141 | 5.29 | 0.0113 | 0.0351 | 0.0704 | 0.0022 | 4.28 |
| 142 | 5.29 | 0.0100 | 0.0313 | 0.0630 | 0.0007 | 4.97 |
| 143 | 5.33 | 0.0094 | 0.0311 | 0.0628 | 0.0015 | 4.89 |
| 144 | 5.35 | 0.0100 | 0.0325 | 0.0656 | 0.0005 | 4.83 |
| 145 | 5.37 | 0.0430 | 0.1613 | 0.3305 | 0.0002 | 0.986 |
| 146 | 5.45 | 0.0079 | 0.0237 | 0.0475 | 0.0010 | 6.44 |
| 147 | 5.46 | 0.0072 | 0.0213 | 0.0426 | 0.0010 | 7.14 |
| 148 | 5.49 | 0.0072 | 0.0210 | 0.0419 | 0.0040 | 6.36 |
| 149 | 5.63 | 0.0076 | 0.0210 | 0.0418 | 0.0005 | 7.38 |
| 150 | 5.65 | 0.0078 | 0.0219 | 0.0436 | 0.0001 | 7.21 |
| 151 | 5.72 | 0.0154 | 0.0440 | 0.0877 | 0.0000 | 3.62 |
| 152 | 5.78 | 0.0065 | 0.0196 | 0.0394 | 0.0037 | 6.83 |
| 153 | 5.81 | 0.0105 | 0.0303 | 0.0603 | 0.0036 | 4.70 |
| 154 | 5.90 | 0.0161 | 0.0507 | 0.1021 | 0.0012 | 3.07 |
| 155 | 5.91 | 0.0202 | 0.0587 | 0.1171 | 0.0001 | 2.70 |
| 156 | 6.00 | 0.0177 | 0.0509 | 0.1014 | 0.0145 | 2.43 |
| 157 | 6.10 | 0.0653 | 0.1741 | 0.3440 | 0.0012 | 0.908 |
| 158 | 6.12 | 0.0413 | 0.1113 | 0.2202 | 0.0041 | 1.38 |
| 159 | 6.15 | 0.0230 | 0.0607 | 0.1198 | 0.0000 | 2.62 |
| 160 | 6.17 | 0.0093 | 0.0259 | 0.0516 | 0.0000 | 6.12 |
| 161 | 6.18 | 0.0151 | 0.0406 | 0.0803 | 0.0000 | 3.92 |
| 162 | 6.18 | 0.1365 | 0.3627 | 0.7164 | 0.0001 | 0.439 |
| 163 | 7.16 | 0.0923 | 0.3168 | 0.6434 | 0.4254 | 0.214 |
| 164 | 7.20 | 0.0735 | 0.2455 | 0.4978 | 0.1503 | 0.402 |
| 165 | 7.30 | 0.1408 | 0.4802 | 0.9744 | 0.1862 | 0.239 |
| 166 | 7.79 | 0.8602 | 2.2449 | 4.4250 | 0.0000 | 0.0709 |
| 167 | 8.19 | 0.0671 | 0.2213 | 0.4477 | 0.0000 | 0.719 |
| 168 | 8.22 | 0.0717 | 0.2295 | 0.4631 | 0.5148 | 0.214 |
| 169 | 8.40 | 0.1440 | 0.4206 | 0.8393 | 0.0777 | 0.319 |
| 170 | 8.45 | 0.1536 | 0.4518 | 0.9024 | 0.0610 | 0.310 |
| 171 | 8.56 | 0.1218 | 0.3642 | 0.7292 | the rule fails | none |
| 172 | 8.69 | 0.0992 | 0.3003 | 0.6017 | 0.3647 | 0.239 |
| 173 | 8.77 | 0.1291 | 0.3724 | 0.7419 | 0.0072 | 0.419 |
| 174 | 9.02 | 0.1743 | 0.4688 | 0.9259 | the rule fails | none |
| 175 | 9.11 | 0.1983 | 0.5386 | 1.0649 | the rule fails | none |
| 176 | 9.32 | 0.1751 | 0.5042 | 1.0043 | the rule fails | none |
| 177 | 9.47 | 0.2405 | 0.6473 | 1.2778 | 0.1570 | 0.198 |
| 178 | 9.55 | 0.2465 | 0.6560 | 1.2933 | 0.0563 | 0.223 |
| 179 | 9.70 | 0.1655 | 0.4264 | 0.8374 | 0.4173 | 0.189 |
| 180 | 9.86 | 0.1658 | 0.4437 | 0.8754 | 0.3930 | 0.190 |

Over the whole mesh at 300 K, with the branches numbered by frequency and the means weighted by heat capacity:

| Branch | Mean THz | Heat capacity (kJ/(m³ K)) | Mean speed (km/s) | Mean width (THz) | Particle conductivity (mW/(m K)) |
| --- | --- | --- | --- | --- | --- |
| 1 | 0.36 | 6.3 | 0.602 | 0.0308 | 9.1 |
| 2 | 0.41 | 6.3 | 0.659 | 0.0341 | 11.0 |
| 3 | 0.45 | 6.3 | 0.535 | 0.0340 | 8.7 |
| 4 | 0.49 | 6.3 | 0.390 | 0.0396 | 2.3 |
| 5 | 0.51 | 6.3 | 0.387 | 0.0376 | 2.4 |
| 6 | 0.54 | 6.3 | 0.398 | 0.0402 | 2.1 |
| 7 | 0.57 | 6.3 | 0.333 | 0.0449 | 1.3 |
| 8 | 0.58 | 6.3 | 0.285 | 0.0453 | 1.0 |
| 9 | 0.61 | 6.3 | 0.314 | 0.0474 | 1.5 |
| 10 | 0.62 | 6.3 | 0.254 | 0.0506 | 0.7 |
| 11 | 0.64 | 6.3 | 0.241 | 0.0527 | 0.5 |
| 12 | 0.66 | 6.3 | 0.203 | 0.0585 | 0.4 |
| 13 | 0.68 | 6.3 | 0.187 | 0.0583 | 0.3 |
| 14 | 0.69 | 6.3 | 0.197 | 0.0586 | 0.4 |
| 15 | 0.70 | 6.3 | 0.172 | 0.0573 | 0.3 |
| 16 | 0.72 | 6.3 | 0.193 | 0.0581 | 0.3 |
| 17 | 0.74 | 6.3 | 0.176 | 0.0555 | 0.3 |
| 18 | 0.75 | 6.3 | 0.170 | 0.0560 | 0.3 |
| 19 | 0.77 | 6.3 | 0.170 | 0.0692 | 0.2 |
| 20 | 0.78 | 6.3 | 0.143 | 0.0635 | 0.2 |
| 21 | 0.79 | 6.3 | 0.167 | 0.0647 | 0.2 |
| 22 | 0.81 | 6.3 | 0.157 | 0.0660 | 0.2 |
| 23 | 0.82 | 6.3 | 0.138 | 0.0612 | 0.1 |
| 24 | 0.83 | 6.3 | 0.156 | 0.0581 | 0.2 |
| 25 | 0.85 | 6.3 | 0.168 | 0.0570 | 0.2 |
| 26 | 0.86 | 6.3 | 0.128 | 0.0528 | 0.1 |
| 27 | 0.87 | 6.3 | 0.133 | 0.0568 | 0.1 |
| 28 | 0.88 | 6.3 | 0.117 | 0.0566 | 0.1 |
| 29 | 0.90 | 6.3 | 0.125 | 0.0533 | 0.1 |
| 30 | 0.91 | 6.3 | 0.104 | 0.0569 | 0.1 |
| 31 | 0.92 | 6.3 | 0.099 | 0.0601 | 0.1 |
| 32 | 0.94 | 6.3 | 0.119 | 0.0558 | 0.1 |
| 33 | 0.95 | 6.3 | 0.118 | 0.0506 | 0.1 |
| 34 | 0.96 | 6.3 | 0.101 | 0.0493 | 0.1 |
| 35 | 0.97 | 6.3 | 0.115 | 0.0490 | 0.1 |
| 36 | 0.98 | 6.3 | 0.098 | 0.0556 | 0.1 |
| 37 | 0.99 | 6.3 | 0.113 | 0.0563 | 0.1 |
| 38 | 1.01 | 6.3 | 0.094 | 0.0540 | 0.1 |
| 39 | 1.02 | 6.3 | 0.110 | 0.0533 | 0.1 |
| 40 | 1.03 | 6.3 | 0.107 | 0.0543 | 0.1 |
| 41 | 1.04 | 6.3 | 0.086 | 0.0575 | 0.1 |
| 42 | 1.05 | 6.3 | 0.102 | 0.0585 | 0.1 |
| 43 | 1.06 | 6.3 | 0.088 | 0.0558 | 0.1 |
| 44 | 1.07 | 6.3 | 0.098 | 0.0580 | 0.1 |
| 45 | 1.08 | 6.3 | 0.110 | 0.0606 | 0.1 |
| 46 | 1.09 | 6.3 | 0.090 | 0.0610 | 0.1 |
| 47 | 1.10 | 6.3 | 0.091 | 0.0603 | 0.1 |
| 48 | 1.11 | 6.3 | 0.094 | 0.0571 | 0.1 |
| 49 | 1.12 | 6.3 | 0.104 | 0.0606 | 0.1 |
| 50 | 1.13 | 6.3 | 0.107 | 0.0631 | 0.1 |
| 51 | 1.15 | 6.3 | 0.120 | 0.0622 | 0.1 |
| 52 | 1.16 | 6.3 | 0.106 | 0.0637 | 0.1 |
| 53 | 1.17 | 6.3 | 0.126 | 0.0650 | 0.1 |
| 54 | 1.19 | 6.3 | 0.141 | 0.0655 | 0.1 |
| 55 | 1.21 | 6.3 | 0.148 | 0.0767 | 0.1 |
| 56 | 1.22 | 6.3 | 0.144 | 0.0872 | 0.1 |
| 57 | 1.24 | 6.3 | 0.141 | 0.0857 | 0.1 |
| 58 | 1.25 | 6.3 | 0.136 | 0.0933 | 0.1 |
| 59 | 1.27 | 6.3 | 0.158 | 0.0884 | 0.1 |
| 60 | 1.29 | 6.3 | 0.147 | 0.0909 | 0.1 |
| 61 | 1.31 | 6.3 | 0.140 | 0.1014 | 0.2 |
| 62 | 1.33 | 6.3 | 0.167 | 0.0869 | 0.2 |
| 63 | 1.34 | 6.3 | 0.148 | 0.1043 | 0.1 |
| 64 | 1.36 | 6.3 | 0.141 | 0.1226 | 0.1 |
| 65 | 1.37 | 6.3 | 0.155 | 0.1410 | 0.1 |
| 66 | 1.39 | 6.3 | 0.172 | 0.1372 | 0.1 |
| 67 | 1.40 | 6.3 | 0.146 | 0.1460 | 0.1 |
| 68 | 1.41 | 6.3 | 0.154 | 0.1162 | 0.1 |
| 69 | 1.43 | 6.3 | 0.149 | 0.1177 | 0.1 |
| 70 | 1.44 | 6.3 | 0.144 | 0.1124 | 0.1 |
| 71 | 1.46 | 6.3 | 0.135 | 0.1404 | 0.1 |
| 72 | 1.47 | 6.3 | 0.164 | 0.1600 | 0.1 |
| 73 | 1.49 | 6.3 | 0.191 | 0.1555 | 0.1 |
| 74 | 1.50 | 6.3 | 0.159 | 0.1768 | 0.1 |
| 75 | 1.52 | 6.3 | 0.175 | 0.1809 | 0.1 |
| 76 | 1.54 | 6.3 | 0.150 | 0.1814 | 0.1 |
| 77 | 1.57 | 6.3 | 0.118 | 0.1872 | 0.0 |
| 78 | 1.59 | 6.3 | 0.105 | 0.1307 | 0.0 |
| 79 | 1.61 | 6.3 | 0.086 | 0.1530 | 0.0 |
| 80 | 1.62 | 6.3 | 0.093 | 0.1464 | 0.0 |
| 81 | 1.65 | 6.3 | 0.107 | 0.1508 | 0.0 |
| 82 | 1.66 | 6.3 | 0.099 | 0.1481 | 0.0 |
| 83 | 1.68 | 6.3 | 0.111 | 0.1779 | 0.0 |
| 84 | 1.71 | 6.3 | 0.083 | 0.1166 | 0.0 |
| 85 | 1.74 | 6.3 | 0.117 | 0.1048 | 0.1 |
| 86 | 1.76 | 6.3 | 0.093 | 0.1030 | 0.0 |
| 87 | 1.78 | 6.3 | 0.120 | 0.1054 | 0.1 |
| 88 | 1.79 | 6.3 | 0.092 | 0.0928 | 0.0 |
| 89 | 1.81 | 6.3 | 0.093 | 0.1104 | 0.0 |
| 90 | 1.83 | 6.3 | 0.117 | 0.1021 | 0.1 |
| 91 | 1.85 | 6.3 | 0.122 | 0.0987 | 0.1 |
| 92 | 1.90 | 6.3 | 0.166 | 0.0694 | 0.2 |
| 93 | 1.91 | 6.3 | 0.167 | 0.0698 | 0.2 |
| 94 | 1.93 | 6.3 | 0.167 | 0.0692 | 0.2 |
| 95 | 1.95 | 6.3 | 0.156 | 0.0728 | 0.1 |
| 96 | 2.05 | 6.3 | 0.057 | 0.1167 | 0.0 |
| 97 | 2.17 | 6.3 | 0.196 | 0.2588 | 0.1 |
| 98 | 2.21 | 6.3 | 0.117 | 0.2170 | 0.0 |
| 99 | 2.24 | 6.3 | 0.110 | 0.2133 | 0.0 |
| 100 | 2.26 | 6.3 | 0.112 | 0.2213 | 0.0 |
| 101 | 2.30 | 6.3 | 0.123 | 0.2703 | 0.0 |
| 102 | 2.32 | 6.3 | 0.074 | 0.1775 | 0.0 |
| 103 | 2.39 | 6.3 | 0.114 | 0.1582 | 0.1 |
| 104 | 2.41 | 6.3 | 0.119 | 0.2094 | 0.1 |
| 105 | 2.45 | 6.3 | 0.085 | 0.3927 | 0.0 |
| 106 | 2.47 | 6.3 | 0.088 | 0.4926 | 0.0 |
| 107 | 2.49 | 6.3 | 0.093 | 0.4922 | 0.0 |
| 108 | 2.51 | 6.3 | 0.082 | 0.5076 | 0.0 |
| 109 | 2.75 | 6.3 | 0.034 | 0.2624 | 0.0 |
| 110 | 2.76 | 6.3 | 0.047 | 0.1847 | 0.0 |
| 111 | 2.79 | 6.2 | 0.071 | 0.1964 | 0.0 |
| 112 | 2.80 | 6.2 | 0.061 | 0.2253 | 0.0 |
| 113 | 2.82 | 6.2 | 0.042 | 0.2079 | 0.0 |
| 114 | 2.84 | 6.2 | 0.059 | 0.1688 | 0.0 |
| 115 | 2.89 | 6.2 | 0.038 | 0.2651 | 0.0 |
| 116 | 2.92 | 6.2 | 0.060 | 0.2627 | 0.0 |
| 117 | 2.97 | 6.2 | 0.026 | 0.2757 | 0.0 |
| 118 | 3.02 | 6.2 | 0.098 | 0.2948 | 0.0 |
| 119 | 3.06 | 6.2 | 0.100 | 0.2604 | 0.0 |
| 120 | 3.30 | 6.2 | 0.007 | 0.6255 | 0.0 |
| 121 | 3.42 | 6.2 | 0.011 | 0.4210 | 0.0 |
| 122 | 3.57 | 6.2 | 0.043 | 0.4791 | 0.0 |
| 123 | 3.62 | 6.2 | 0.025 | 0.3615 | 0.0 |
| 124 | 3.63 | 6.2 | 0.034 | 0.4434 | 0.0 |
| 125 | 3.70 | 6.2 | 0.028 | 0.5258 | 0.0 |
| 126 | 3.76 | 6.2 | 0.056 | 0.4229 | 0.0 |
| 127 | 4.05 | 6.1 | 0.026 | 0.0420 | 0.0 |
| 128 | 4.06 | 6.1 | 0.018 | 0.0459 | 0.0 |
| 129 | 4.09 | 6.1 | 0.035 | 0.0449 | 0.0 |
| 130 | 4.12 | 6.1 | 0.023 | 0.0462 | 0.0 |
| 131 | 4.13 | 6.1 | 0.022 | 0.0274 | 0.0 |
| 132 | 4.15 | 6.1 | 0.023 | 0.0447 | 0.0 |
| 133 | 4.59 | 6.1 | 0.020 | 0.0667 | 0.0 |
| 134 | 4.62 | 6.1 | 0.021 | 0.0760 | 0.0 |
| 135 | 4.64 | 6.1 | 0.022 | 0.1317 | 0.0 |
| 136 | 4.66 | 6.1 | 0.020 | 0.1356 | 0.0 |
| 137 | 4.68 | 6.1 | 0.018 | 0.1510 | 0.0 |
| 138 | 4.68 | 6.1 | 0.008 | 0.1213 | 0.0 |
| 139 | 5.25 | 6.0 | 0.029 | 0.1867 | 0.0 |
| 140 | 5.31 | 6.0 | 0.065 | 0.4221 | 0.0 |
| 141 | 5.34 | 6.0 | 0.123 | 0.0368 | 0.2 |
| 142 | 5.35 | 6.0 | 0.110 | 0.0322 | 0.2 |
| 143 | 5.38 | 6.0 | 0.141 | 0.0374 | 0.4 |
| 144 | 5.40 | 6.0 | 0.105 | 0.0351 | 0.1 |
| 145 | 5.41 | 6.0 | 0.107 | 0.0744 | 0.1 |
| 146 | 5.45 | 6.0 | 0.032 | 0.0268 | 0.0 |
| 147 | 5.46 | 6.0 | 0.041 | 0.0226 | 0.0 |
| 148 | 5.49 | 6.0 | 0.045 | 0.0262 | 0.0 |
| 149 | 5.56 | 5.9 | 0.159 | 0.0347 | 0.5 |
| 150 | 5.58 | 5.9 | 0.164 | 0.0255 | 0.5 |
| 151 | 5.75 | 5.9 | 0.089 | 0.0355 | 0.1 |
| 152 | 5.78 | 5.9 | 0.100 | 0.0342 | 0.1 |
| 153 | 5.80 | 5.9 | 0.057 | 0.0266 | 0.1 |
| 154 | 5.85 | 5.9 | 0.106 | 0.0417 | 0.1 |
| 155 | 5.88 | 5.9 | 0.052 | 0.0481 | 0.0 |
| 156 | 5.98 | 5.9 | 0.033 | 0.0659 | 0.0 |
| 157 | 6.11 | 5.9 | 0.015 | 0.1414 | 0.0 |
| 158 | 6.13 | 5.9 | 0.020 | 0.0678 | 0.0 |
| 159 | 6.15 | 5.9 | 0.017 | 0.1323 | 0.0 |
| 160 | 6.16 | 5.9 | 0.025 | 0.1196 | 0.0 |
| 161 | 6.17 | 5.9 | 0.018 | 0.0620 | 0.0 |
| 162 | 6.19 | 5.9 | 0.020 | 0.1317 | 0.0 |
| 163 | 7.29 | 5.7 | 0.301 | 0.6470 | 0.1 |
| 164 | 7.32 | 5.7 | 0.283 | 0.7270 | 0.0 |
| 165 | 7.45 | 5.7 | 0.341 | 0.7564 | 0.1 |
| 166 | 7.85 | 5.6 | 0.133 | 2.9026 | 0.0 |
| 167 | 8.24 | 5.5 | 0.141 | 1.1619 | 0.0 |
| 168 | 8.29 | 5.5 | 0.186 | 1.5802 | 0.0 |
| 169 | 8.39 | 5.5 | 0.068 | 2.2002 | 0.0 |
| 170 | 8.44 | 5.5 | 0.051 | 1.7436 | 0.0 |
| 171 | 8.52 | 5.5 | 0.114 | the rule fails | 0.0 |
| 172 | 8.58 | 5.4 | 0.238 | 0.9047 | 0.0 |
| 173 | 8.63 | 5.4 | 0.275 | 1.1484 | 0.1 |
| 174 | 9.01 | 5.4 | 0.049 | the rule fails | 0.0 |
| 175 | 9.12 | 5.3 | 0.065 | the rule fails | 0.0 |
| 176 | 9.26 | 5.3 | 0.146 | the rule fails | 0.0 |
| 177 | 9.46 | 5.3 | 0.044 | 5.0696 | 0.0 |
| 178 | 9.50 | 5.3 | 0.101 | 2.8260 | 0.0 |
| 179 | 9.59 | 5.2 | 0.251 | 1.1409 | 0.0 |
| 180 | 9.89 | 5.2 | 0.089 | 3.6704 | 0.0 |

The heat capacity comes to 1.11 MJ/(m³ K), and the last column to 0.0537 W/(m K). The mean mode moves at 0.13 km/s and has a width of 0.31 THz, against a mean spacing between branches of 9.93/180 = 0.055 THz. Weighted by the particle conductivity, the median speed is 0.75 km/s, the median lifetime 6.3 ps and the median mean free path 4.5 nm.

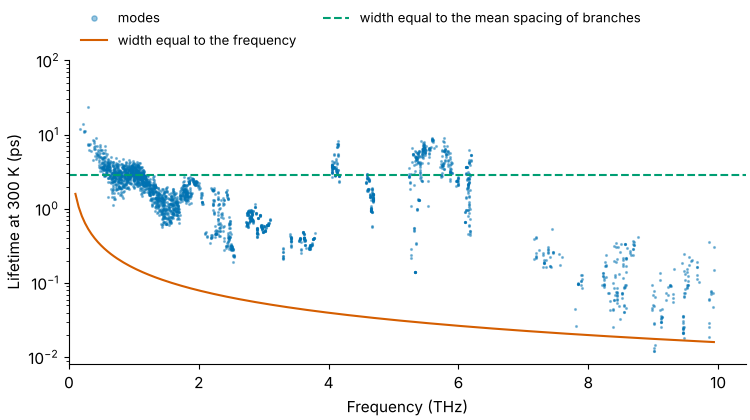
The lifetimes at 300 K of 2,500 modes of S97, picked at random from the mesh's distinct wave vectors. Modes below the dashed line overlap their neighbours, as do some above it where branches crowd. Below the solid line a mode would hardly oscillate, and 4 of those drawn lie there. The short lifetimes in flat branches from 8.6 THz up are probably artefacts of the rule for isotopes, which fails there.

#### The conductivity

Conductivities are in W/(m K). x, y and z are the Cartesian axes in which the conventional cell's unit vectors are a = (1.000, 0.000, −0.002), b = (−0.008, 1.000, 0.003), c = (−0.132, −0.441, 0.888).

| T (K) | xx | yy | zz | yz | xz | xy | Mean as particles | Mean between branches | Mean in total | Width ÷ frequency, capped at 100%, mean by heat capacity |
| --- | --- | --- | --- | --- | --- | --- | --- | --- | --- | --- |
| 50 | 0.554 | 0.270 | 0.342 | −0.016 | −0.030 | 0.016 | 0.324 | 0.064 | 0.389 | 1.2% |
| 100 | 0.350 | 0.189 | 0.207 | −0.009 | −0.016 | 0.009 | 0.159 | 0.090 | 0.249 | 2.3% |
| 150 | 0.284 | 0.167 | 0.169 | −0.006 | −0.011 | 0.007 | 0.107 | 0.100 | 0.207 | 3.4% |
| 200 | 0.250 | 0.158 | 0.151 | −0.004 | −0.009 | 0.005 | 0.080 | 0.106 | 0.186 | 4.4% |
| 300 | 0.216 | 0.148 | 0.135 | −0.002 | −0.006 | 0.004 | 0.054 | 0.113 | 0.167 | 6.6% |
| 400 | 0.198 | 0.144 | 0.130 | 0.000 | −0.005 | 0.003 | 0.040 | 0.117 | 0.157 | 8.8% |
| 500 | 0.188 | 0.142 | 0.127 | 0.001 | −0.004 | 0.003 | 0.032 | 0.120 | 0.152 | 11.0% |
| 600 | 0.181 | 0.140 | 0.127 | 0.002 | −0.004 | 0.002 | 0.027 | 0.123 | 0.149 | 13.2% |
| 750 | 0.175 | 0.139 | 0.129 | 0.003 | −0.003 | 0.002 | 0.022 | 0.126 | 0.147 | 16.4% |
| 900 | 0.171 | 0.138 | 0.131 | 0.004 | −0.003 | 0.002 | 0.018 | 0.128 | 0.146 | 19.7% |

At 300 K the principal values are 0.135, 0.148 and 0.217, and the terms between branches give 68% of the mean. From 300 to 600 K the mean goes as T to the power −0.16, where particles with a classical heat capacity would give −1. The value at 50 K hangs on few modes, and is the least sure.

With the heat capacity C, the mean conductivity gives the diffusivity κ/C, which sets how fast a change of temperature spreads, and the effusivity √(κC), which sets how much heat a surface takes up.

| T (K) | κ (W/(m K)) | C (MJ/(m³ K)) | Diffusivity (mm²/s) | Effusivity (W √s/(m² K)) |
| --- | --- | --- | --- | --- |
| 100 | 0.249 | 0.926 | 0.269 | 480 |
| 300 | 0.167 | 1.11 | 0.150 | 430 |
| 600 | 0.149 | 1.13 | 0.132 | 410 |

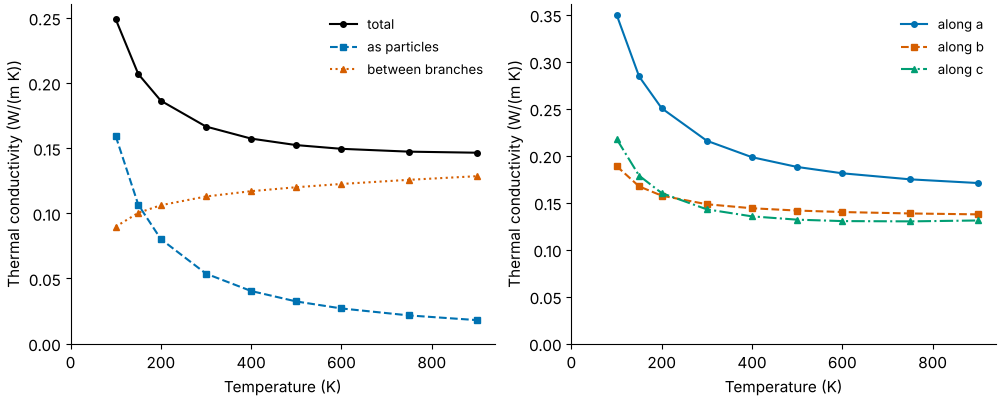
The lattice's thermal conductivity of S97, from the first run (on a mesh, with Lorentzian lines), as the mean over directions with its two parts (left), and in total along the conventional cell's axes (right).

#### Which phonons carry it

| Frequency (THz) | Particle conductivity at 300 K (mW/(m K)) |
| --- | --- |
| 0.00 to 0.50 | 33.7 |
| 0.50 to 0.99 | 11.6 |
| 0.99 to 1.49 | 3.3 |
| 1.49 to 1.99 | 1.6 |
| 1.99 to 2.48 | 0.4 |
| 2.48 to 2.98 | 0.1 |
| 2.98 to 3.48 | 0.0 |
| 3.48 to 3.97 | 0.0 |
| 3.97 to 4.47 | 0.0 |
| 4.47 to 4.97 | 0.0 |
| 4.97 to 5.46 | 1.0 |
| 5.46 to 5.96 | 1.5 |
| 5.96 to 6.46 | 0.0 |
| 6.46 to 6.95 | 0.0 |
| 6.95 to 7.45 | 0.1 |
| 7.45 to 7.95 | 0.0 |
| 7.95 to 8.45 | 0.0 |
| 8.45 to 8.94 | 0.1 |
| 8.94 to 9.44 | 0.0 |
| 9.44 to 9.94 | 0.0 |

| Mean free path up to (nm) | Share of the particle conductivity |
| --- | --- |
| 0.060 | 0.3% |
| 0.12 | 1.2% |
| 0.24 | 3.5% |
| 0.48 | 10.7% |
| 0.96 | 20.3% |
| 1.9 | 29.6% |
| 3.9 | 43.9% |
| 7.7 | 62.7% |
| 15 | 80.5% |
| 31 | 93.6% |

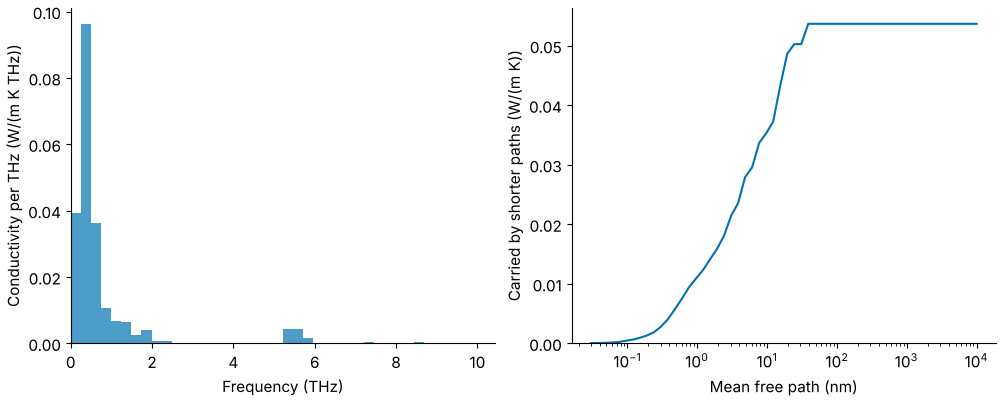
Which phonons of S97 carry the particle part of the conductivity at 300 K, by frequency (left) and accumulated over mean free path (right). Half of it comes from under 0.4 THz, and half from paths shorter than 4.5 nm.

Walls a distance L apart add a rate of about v/L to each mode. This is the mean conductivity with them, taking the terms between branches as unchanged, beside that of an isotopically pure crystal.

| T (K) | Large crystal | L = 10 nm | L = 30 nm | L = 100 nm | L = 1,000 nm | No isotopes |
| --- | --- | --- | --- | --- | --- | --- |
| 100 | 0.249 | 0.161 | 0.191 | 0.220 | 0.245 | 0.250 |
| 300 | 0.167 | 0.148 | 0.157 | 0.163 | 0.166 | 0.167 |
| 600 | 0.149 | 0.143 | 0.146 | 0.148 | 0.149 | 0.150 |

#### Convergence

At 300 K, as means over directions in W/(m K):

| Run | Wave vectors | Range of the constants (Å) | As particles | Between branches | Total |
| --- | --- | --- | --- | --- | --- |
| Main | 72 | 6.96 | 0.054 | 0.113 | 0.167 |
| Coarser mesh | 24 | 6.96 | 0.032 | 0.121 | 0.153 |
| Coarser mesh and shorter range | 24 | 5.71 | 0.030 | 0.121 | 0.151 |

The bar below also uses the test against r²SCAN+rVV10 that was made for the thermal expansion, in which the potential's harmonic forces were 1.00 times DFT's, and its anharmonic ones 1.02 times.

The runs' differences give an error bar on the mean at 300 K. Where the finer mesh gives more, what a mesh misses is taken to go as its spacing. The particle part goes as the harmonic constants to the power 3.5, over the square of the cubic ones, and the coherence roughly as the root of the harmonic ones. Scaling each set to match DFT's forces gives the last two rows.

| Source | Arithmetic | Change (W/(m K)) |
| --- | --- | --- |
| Mesh, carried on to an endless one | (0.167 − 0.153)/(∛(72/24) − 1) | 0.032 |
| Range of the constants | 0.151 − 0.153 | −0.002 |
| The potential against DFT, in the particle part | 0.054 × (1.02²/1.00^3.5 − 1) | 0.002 |
| The potential against DFT, in the coherence | 0.113 × (1/√1.00 − 1) | 0.000 |

The root of the sum of their squares is 0.032 W/(m K).

A finite mesh misses the longest sound waves, and relaxation times treat collisions that keep the crystal momentum as if they resisted the flow. Both tend to make the value too low, and leaving out four-phonon scattering and defects makes it too high.

### The polymorph's values

At 300 K the mean is 0.17 ± 0.03 W/(m K). That bar is the mean's alone, and covers the mesh and the range of the third-order constants, and the potential's difference from DFT. It doesn't cover the harmonic supercell's size, four-phonon scattering, the shift of frequencies with temperature or defects, which may matter more.

At 300 K S97 conducts 0.216, 0.148 and 0.143 W/(m K) along its conventional axes a, b and c. Half of its particle part comes from mean free paths under 4.5 nm, and grains of 30 nm would bring the mean down to 0.157 W/(m K).

The formula for the coherence counts beating within one layer, chain or molecular unit as flow, even where no force joins that unit to the next. So it can overstate the conductivity across weak bonds, and with it the mean, which the bar doesn't cover. In S97 50% of the rms force at 300 K isn't harmonic, so its values at that temperature and above are rough. No separate long-range electric term is added to the phonons, so the splitting of longitudinal from transverse optical modes is missing at Γ and rough near it. The values are for a perfect crystal, and assume that the phase survives at each temperature.

The terms between branches here have Lorentzian lines, which overstate the pairs of modes that lie far apart in frequency. A rough test took the modes as damped oscillators instead, with 16 wave vectors, a small supercell and the widths found before. At 300 K it lowers the mean conductivity of S97 by 5%, or 8% in the worst direction. So the values with Lorentzians are probably too high by about that much, which their bars don't cover.

Further known sources of error: the Lorentzian lines, which overstate the terms between branches; the mesh of k-points or wave vectors.

## Inelastic neutron scattering of polymorph S97

The phonons here are calculated in the learned interatomic potential that was used for the structure search.

A neutron that creates a phonon loses that phonon's energy, so the scattering at each momentum transfer Q maps the spectrum. For one mode of angular frequency ω and eigenvector e, the strength is |Σ b·exp(−Q·U·Q/2)·(Q·e)/√m|²·(n + 1)·ħ/(2ω). Σ runs over the primitive cell's N atoms, b is the natural element's coherent scattering length in pymatgen's table, U the atom's mean square displacement, m its mass and n the mode's occupation. The dynamical matrix is taken at Q with the atoms' positions in its phases, so e already holds the phase factor through which the atoms interfere. S(Q, E) is the sum of the strengths in an energy bin, averaged over the directions of Q, and divided by N and by the bin's width. Modes under 0.1 THz are left out.

### Polymorph S97

The phonons are the learned potential's, from a supercell of 180 atoms. In each of 40 shells of Q, 0.25 1/Å thick, 100 vectors were drawn at random. The table gives S(Q, E) in thousandths of fm² per meV and atom, averaged over ranges of Q in 1/Å. Empty rows are skipped. Below the optical modes the scattering comes from few of the vectors, and is the least sure. Warming fills the low modes, but its thermal factor also weakens every one-phonon line, so the warm spectrum can lie under the cold one at high energies.

| Energy (meV) | 20 K, Q 0 to 2 | 20 K, Q 2 to 4 | 20 K, Q 4 to 6 | 20 K, Q 6 to 8 | 20 K, Q 8 to 10 | 300 K, Q 2 to 10 |
| --- | --- | --- | --- | --- | --- | --- |
| 0.0 to 1.1 | 5.6 | 27.1 | 78.7 | 182.4 | 227.6 | 303.1 |
| 1.1 to 2.1 | 8.0 | 81.6 | 201.2 | 375.8 | 525.8 | 593.1 |
| 2.1 to 3.2 | 20.7 | 164.6 | 422.0 | 732.9 | 1085.2 | 953.6 |
| 3.2 to 4.3 | 19.1 | 147.0 | 383.3 | 643.4 | 972.9 | 691.3 |
| 4.3 to 5.3 | 12.6 | 106.5 | 276.7 | 466.8 | 673.3 | 417.4 |
| 5.3 to 6.4 | 8.8 | 64.5 | 168.2 | 302.7 | 422.6 | 223.7 |
| 6.4 to 7.5 | 5.6 | 45.6 | 112.2 | 201.4 | 288.2 | 135.3 |
| 7.5 to 8.5 | 2.4 | 20.4 | 48.9 | 88.1 | 127.3 | 54.3 |
| 8.5 to 9.6 | 1.8 | 14.0 | 33.5 | 61.9 | 86.4 | 31.9 |
| 9.6 to 10.7 | 2.5 | 16.0 | 40.3 | 72.5 | 107.2 | 34.8 |
| 10.7 to 11.7 | 2.2 | 11.6 | 29.7 | 52.8 | 78.4 | 22.0 |
| 11.7 to 12.8 | 1.9 | 10.8 | 27.8 | 47.6 | 71.6 | 20.6 |
| 12.8 to 13.9 | 0.4 | 1.8 | 4.7 | 8.5 | 13.7 | 3.2 |
| 13.9 to 15.0 | 1.0 | 4.6 | 11.7 | 20.5 | 29.1 | 7.3 |
| 15.0 to 16.0 | 1.4 | 6.0 | 15.6 | 29.0 | 38.7 | 9.5 |
| 16.0 to 17.1 | 0.7 | 6.2 | 14.9 | 28.3 | 39.8 | 10.3 |
| 17.1 to 18.2 | 0.2 | 2.0 | 4.6 | 8.3 | 12.0 | 3.0 |
| 18.2 to 19.2 | 0.5 | 2.9 | 7.2 | 13.0 | 21.2 | 4.6 |
| 19.2 to 20.3 | 0.6 | 4.0 | 9.5 | 18.1 | 25.9 | 6.3 |
| 21.4 to 22.4 | 1.1 | 4.9 | 12.6 | 22.8 | 33.5 | 7.4 |
| 22.4 to 23.5 | 1.0 | 4.0 | 10.7 | 19.7 | 31.4 | 6.6 |
| 23.5 to 24.6 | 0.8 | 3.3 | 9.0 | 17.1 | 26.7 | 5.4 |
| 24.6 to 25.6 | 1.7 | 5.9 | 16.3 | 33.4 | 48.2 | 9.0 |
| 28.8 to 29.9 | 0.1 | 0.9 | 2.0 | 2.8 | 3.1 | 0.6 |
| 29.9 to 31.0 | 0.4 | 3.0 | 6.6 | 9.3 | 10.3 | 2.0 |
| 31.0 to 32.0 | 0.1 | 0.6 | 1.4 | 1.7 | 2.1 | 0.4 |
| 32.0 to 33.1 | 0.2 | 1.3 | 3.1 | 4.4 | 4.8 | 0.9 |
| 33.1 to 34.2 | 0.2 | 1.5 | 3.5 | 5.3 | 5.4 | 1.3 |
| 34.2 to 35.2 | 0.7 | 4.9 | 11.0 | 16.2 | 18.1 | 4.1 |
| 35.2 to 36.3 | 0.4 | 2.8 | 6.7 | 9.3 | 11.7 | 2.3 |
| 36.3 to 37.4 | 0.2 | 1.3 | 2.8 | 4.1 | 4.9 | 0.9 |
| 37.4 to 38.5 | 0.3 | 2.1 | 4.6 | 7.0 | 8.1 | 1.6 |
| 38.5 to 39.5 | 0.4 | 3.3 | 7.1 | 11.1 | 12.9 | 2.5 |
| 39.5 to 40.6 | 0.1 | 0.7 | 1.7 | 2.3 | 2.8 | 0.6 |
| 40.6 to 41.7 | 0.1 | 1.2 | 2.6 | 3.8 | 4.6 | 0.8 |

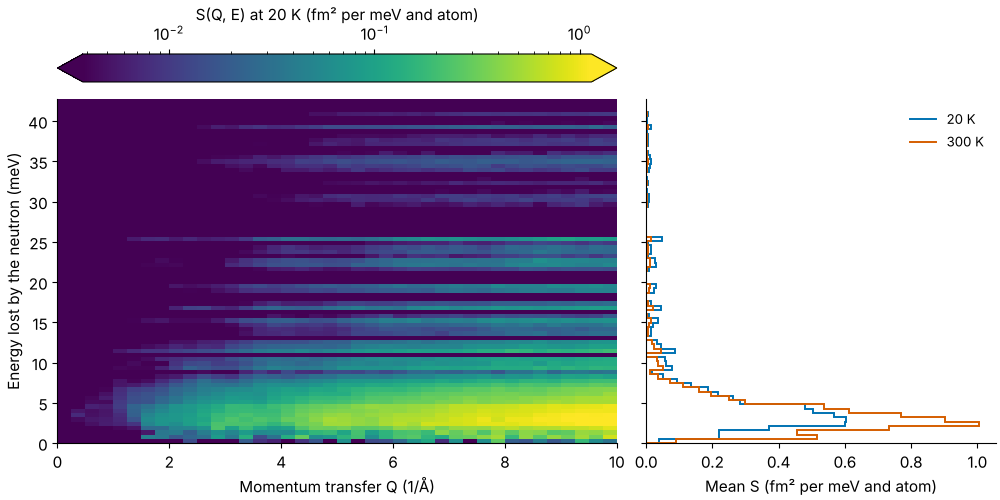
The coherent one-phonon scattering by a powder of S97 at 20 K (left, on a logarithmic scale), and its mean over Q from 2 to 10 1/Å at two temperatures (right). The speckle comes from sampling 100 vectors in each shell of Q.

These are the peaks of the mean spectrum at 20 K. A peak is a bin, 0.53 meV wide, that stands over three combined standard errors above the dip between it and any higher one. The search starts after the first bin that lies wholly above 0.1 THz, and at most the ten highest are listed.

| Energy (meV) | THz | S (fm² per meV and atom) | Standard error of S over ten batches of directions |
| --- | --- | --- | --- |
| 2.9 | 0.71 | 0.6022 | ±0.0099 |
| 9.3 | 2.26 | 0.0792 | ±0.0009 |
| 11.5 | 2.78 | 0.0863 | ±0.0017 |
| 15.2 | 3.68 | 0.0362 | ±0.0004 |
| 16.8 | 4.07 | 0.0446 | ±0.0006 |
| 19.5 | 4.71 | 0.0288 | ±0.0006 |
| 22.2 | 5.36 | 0.0281 | ±0.0003 |
| 25.4 | 6.13 | 0.0464 | ±0.0010 |
| 35.0 | 8.46 | 0.0146 | ±0.0003 |
| 39.3 | 9.49 | 0.0152 | ±0.0003 |

### Limits

As a test, six supercells were drawn from the harmonic phonons' own distribution of displacements, with zero-point motion. This is the rms force that the harmonic constants miss in them, as a share of the whole, at the first of 100, 300 and 600 K where it passes 40%. A large share need not shift an element's mean frequency much.

| T (K) | All atoms of S97 | Li | Ag | In | I | Au |
| --- | --- | --- | --- | --- | --- | --- |
| 300 | 50% | 39% | 70% | 29% | 37% | 69% |

The bars cover the sampling alone. Incoherent scattering, absorption, scattering by several phonons and the modes' widths are left out, as is which Q and E an instrument can reach. In S97 50% of the rms force at 300 K isn't harmonic, so its values at that temperature and above are rough. No separate long-range electric term is added to the phonons, so the splitting of longitudinal from transverse optical modes is missing at Γ and rough near it. Neutrons are strongly absorbed by natural In, and that absorption is left out.

## Powder patterns and thermal motion of polymorph S97

DFT here is VASP in r²SCAN+rVV10.

The phonons here are calculated in the learned interatomic potential that was used for the structure search.

A powder pattern is how a laboratory would recognise the phase. The lines' places follow from the cell by Bragg's law, λ = 2d sin θ, and their strengths from the structure factor F = Σ f·exp(−2π² g·U·g)·exp(2πi g·r), summed over the atoms. Here g is the reciprocal vector of length 1/d, r an atom's place, U its tensor of mean square displacements, and f its scattering strength. For X-rays f starts at the atomic number and falls with sin θ/λ, and for neutrons it's a fixed length, which doesn't grow with the atomic number. Both come from standard tables for neutral, natural atoms. The wavelength is set to λ = 1.5406 Å (copper Kα₁) throughout.

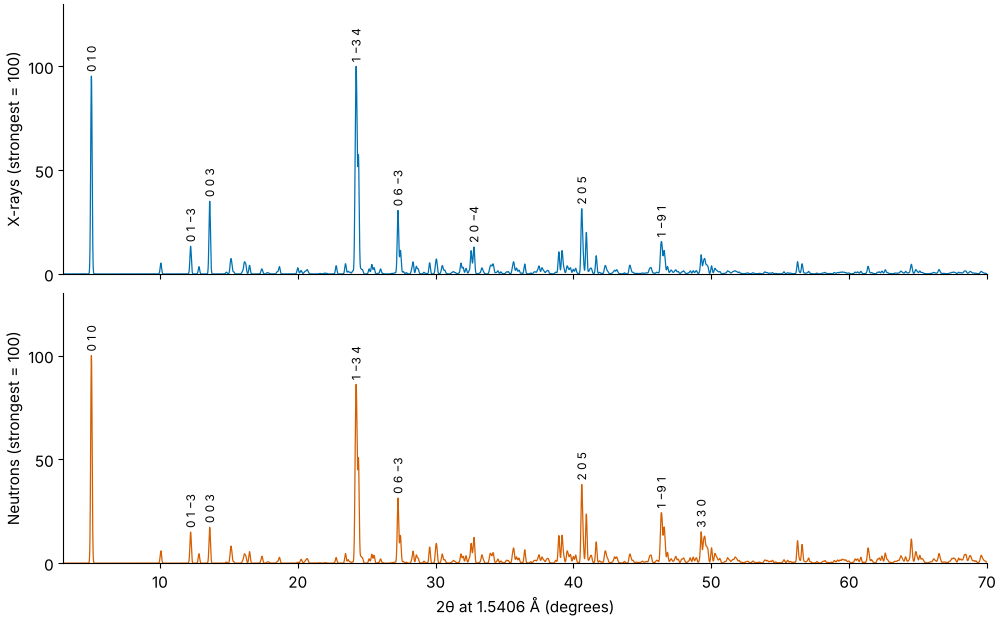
The calculated powder pattern of S97, for X-rays (top) and neutrons (bottom). Lines are given a full width of 0.12°, and some strong peaks are labelled, in the conventional cell of S97, by the reflection that adds the most at their top.

### Polymorph S97

DFT's static cell, in P1, has a = 5.990, b = 19.326 and c = 21.641 Å, with α = 115.8°, β = 97.1° and γ = 90.5°. The thermal strain comes from the learned potential's phonons in twelve strained cells. To first order it is the elastic compliance times Σ E·γ/V, where E is a mode's energy with its zero-point part, γ its Grüneisen tensor and V the volume. At 300 K that gives 0.78%, 1.44% and 1.47% along a, b and c. The cell then has a = 6.037, b = 19.604 and c = 21.957 Å, with α = 116.2°, β = 97.4° and γ = 90.1°, which is 3.3% larger in volume. The fractional coordinates are left as DFT's.

#### Thermal motion

An atom of mass m has U = Σ E·e·e*/(m·ω²), averaged over the mesh's wave vectors and summed over the branches, where E is a mode's energy with its zero-point part and e the atom's part of its eigenvector. These come from the learned potential's harmonic phonons, on a mesh of 14×4×4. A finite mesh misses a little of the longest waves' motion. At 300 K the distinct sites have the following, in Å², with B = 8π²U for the mean.

| Element and Wyckoff letter | x | y | z | Least U | Middle | Greatest | Mean U | B |
| --- | --- | --- | --- | --- | --- | --- | --- | --- |
| Li a | 0.5039 | 0.0731 | 0.0032 | 0.0416 | 0.0438 | 0.0504 | 0.0452 | 3.57 |
| Li a | 0.5192 | 0.4001 | 0.9991 | 0.0414 | 0.0492 | 0.0590 | 0.0499 | 3.94 |
| Li a | 0.8336 | 0.0775 | 0.6728 | 0.0424 | 0.0449 | 0.0509 | 0.0461 | 3.64 |
| Li a | 0.8391 | 0.3998 | 0.6634 | 0.0434 | 0.0501 | 0.0590 | 0.0508 | 4.01 |
| Li a | 0.1668 | 0.0591 | 0.3365 | 0.0357 | 0.0459 | 0.0676 | 0.0497 | 3.93 |
| Li a | 0.1467 | 0.4120 | 0.3332 | 0.0325 | 0.0536 | 0.0819 | 0.0560 | 4.42 |
| Ag a | 0.4692 | 0.5800 | 0.9974 | 0.0332 | 0.0491 | 0.0520 | 0.0448 | 3.54 |
| Ag a | 0.4631 | 0.7385 | 0.0040 | 0.0399 | 0.0510 | 0.0576 | 0.0495 | 3.91 |
| Ag a | 0.9155 | 0.5810 | 0.6610 | 0.0365 | 0.0431 | 0.0553 | 0.0450 | 3.55 |
| Ag a | 0.7892 | 0.7395 | 0.6725 | 0.0458 | 0.0585 | 0.0672 | 0.0571 | 4.51 |
| Ag a | 0.2579 | 0.5849 | 0.3325 | 0.0315 | 0.0396 | 0.0527 | 0.0413 | 3.26 |
| Ag a | 0.1354 | 0.7384 | 0.3422 | 0.0384 | 0.0492 | 0.0624 | 0.0500 | 3.95 |
| In a | 0.9942 | 0.9121 | 0.0065 | 0.0286 | 0.0303 | 0.0315 | 0.0301 | 2.38 |
| In a | 0.0093 | 0.2358 | 0.0022 | 0.0281 | 0.0305 | 0.0332 | 0.0306 | 2.42 |
| In a | 0.3301 | 0.9143 | 0.6739 | 0.0279 | 0.0303 | 0.0312 | 0.0298 | 2.35 |
| In a | 0.3356 | 0.2384 | 0.6684 | 0.0292 | 0.0311 | 0.0341 | 0.0315 | 2.48 |
| In a | 0.6631 | 0.9057 | 0.3380 | 0.0298 | 0.0305 | 0.0314 | 0.0306 | 2.41 |
| In a | 0.1598 | 0.2337 | 0.3322 | 0.0258 | 0.0367 | 0.0379 | 0.0335 | 2.64 |
| I a | 0.1256 | 0.0389 | 0.7609 | 0.0279 | 0.0387 | 0.0527 | 0.0398 | 3.14 |
| I a | 0.2305 | 0.6062 | 0.8846 | 0.0283 | 0.0393 | 0.0415 | 0.0364 | 2.87 |
| I a | 0.6824 | 0.4441 | 0.9051 | 0.0317 | 0.0361 | 0.0424 | 0.0367 | 2.90 |
| I a | 0.2853 | 0.8751 | 0.0946 | 0.0281 | 0.0352 | 0.0478 | 0.0370 | 2.92 |
| I a | 0.8653 | 0.9408 | 0.2471 | 0.0288 | 0.0356 | 0.0611 | 0.0418 | 3.30 |
| I a | 0.8010 | 0.3600 | 0.0883 | 0.0271 | 0.0361 | 0.0527 | 0.0386 | 3.05 |
| I a | 0.3576 | 0.5316 | 0.0998 | 0.0299 | 0.0363 | 0.0457 | 0.0373 | 2.95 |
| I a | 0.7088 | 0.1143 | 0.9151 | 0.0281 | 0.0384 | 0.0538 | 0.0401 | 3.16 |
| I a | 0.3777 | 0.7801 | 0.2513 | 0.0289 | 0.0403 | 0.0546 | 0.0413 | 3.26 |
| I a | 0.6267 | 0.2037 | 0.7578 | 0.0305 | 0.0353 | 0.0548 | 0.0402 | 3.17 |
| I a | 0.7958 | 0.7074 | 0.0953 | 0.0312 | 0.0366 | 0.0395 | 0.0358 | 2.82 |
| I a | 0.2089 | 0.2770 | 0.9144 | 0.0310 | 0.0385 | 0.0530 | 0.0408 | 3.22 |
| I a | 0.4688 | 0.0319 | 0.4270 | 0.0297 | 0.0368 | 0.0528 | 0.0397 | 3.14 |
| I a | 0.5776 | 0.6019 | 0.5593 | 0.0330 | 0.0342 | 0.0418 | 0.0363 | 2.87 |
| I a | 0.9957 | 0.4262 | 0.5596 | 0.0313 | 0.0412 | 0.0466 | 0.0397 | 3.14 |
| I a | 0.6274 | 0.8801 | 0.7625 | 0.0280 | 0.0399 | 0.0457 | 0.0378 | 2.99 |
| I a | 0.2055 | 0.9495 | 0.9182 | 0.0291 | 0.0346 | 0.0538 | 0.0391 | 3.09 |
| I a | 0.1328 | 0.3648 | 0.7542 | 0.0294 | 0.0376 | 0.0571 | 0.0414 | 3.27 |
| I a | 0.6762 | 0.5379 | 0.7522 | 0.0296 | 0.0367 | 0.0480 | 0.0381 | 3.01 |
| I a | 0.0399 | 0.1147 | 0.5829 | 0.0283 | 0.0392 | 0.0523 | 0.0399 | 3.15 |
| I a | 0.7115 | 0.7860 | 0.9186 | 0.0289 | 0.0386 | 0.0528 | 0.0401 | 3.16 |
| I a | 0.9530 | 0.1882 | 0.4161 | 0.0328 | 0.0422 | 0.0507 | 0.0419 | 3.31 |
| I a | 0.1401 | 0.7231 | 0.7689 | 0.0308 | 0.0367 | 0.0401 | 0.0359 | 2.83 |
| I a | 0.5403 | 0.2747 | 0.5788 | 0.0322 | 0.0405 | 0.0535 | 0.0421 | 3.32 |
| I a | 0.7847 | 0.0356 | 0.0933 | 0.0296 | 0.0373 | 0.0540 | 0.0403 | 3.18 |
| I a | 0.9132 | 0.6015 | 0.2299 | 0.0297 | 0.0325 | 0.0410 | 0.0344 | 2.72 |
| I a | 0.3530 | 0.4311 | 0.2339 | 0.0279 | 0.0380 | 0.0422 | 0.0360 | 2.84 |
| I a | 0.9667 | 0.8782 | 0.4294 | 0.0290 | 0.0363 | 0.0459 | 0.0371 | 2.93 |
| I a | 0.5422 | 0.9523 | 0.5861 | 0.0285 | 0.0346 | 0.0536 | 0.0389 | 3.07 |
| I a | 0.4500 | 0.3611 | 0.4117 | 0.0326 | 0.0469 | 0.0496 | 0.0431 | 3.40 |
| I a | 0.0214 | 0.5500 | 0.4299 | 0.0301 | 0.0345 | 0.0434 | 0.0360 | 2.84 |
| I a | 0.3738 | 0.1077 | 0.2520 | 0.0313 | 0.0463 | 0.0482 | 0.0420 | 3.31 |
| I a | 0.0483 | 0.7876 | 0.5874 | 0.0265 | 0.0398 | 0.0522 | 0.0395 | 3.12 |
| I a | 0.2962 | 0.1974 | 0.0898 | 0.0312 | 0.0338 | 0.0545 | 0.0398 | 3.15 |
| I a | 0.4844 | 0.7266 | 0.4415 | 0.0277 | 0.0334 | 0.0407 | 0.0340 | 2.68 |
| I a | 0.8620 | 0.2795 | 0.2525 | 0.0311 | 0.0434 | 0.0532 | 0.0426 | 3.36 |
| Au a | 0.0304 | 0.4985 | 0.9997 | 0.0322 | 0.0385 | 0.0430 | 0.0379 | 2.99 |
| Au a | 0.0328 | 0.6517 | 0.9943 | 0.0325 | 0.0379 | 0.0399 | 0.0368 | 2.90 |
| Au a | 0.3251 | 0.4959 | 0.6583 | 0.0309 | 0.0403 | 0.0434 | 0.0382 | 3.02 |
| Au a | 0.3536 | 0.6548 | 0.6634 | 0.0338 | 0.0376 | 0.0400 | 0.0371 | 2.93 |
| Au a | 0.6734 | 0.5027 | 0.3350 | 0.0312 | 0.0371 | 0.0409 | 0.0364 | 2.88 |
| Au a | 0.6966 | 0.6584 | 0.3356 | 0.0322 | 0.0350 | 0.0394 | 0.0355 | 2.80 |

| T (K) | Mean U of Li | Mean U of Ag | Mean U of In | Mean U of I | Mean U of Au |
| --- | --- | --- | --- | --- | --- |
| 0 | 0.0107 | 0.0034 | 0.0023 | 0.0028 | 0.0023 |
| 100 | 0.0206 | 0.0163 | 0.0106 | 0.0133 | 0.0125 |
| 200 | 0.0346 | 0.0321 | 0.0208 | 0.0260 | 0.0247 |
| 300 | 0.0496 | 0.0479 | 0.0310 | 0.0389 | 0.0370 |
| 400 | 0.0651 | 0.0639 | 0.0413 | 0.0518 | 0.0493 |
| 600 | 0.0964 | 0.0957 | 0.0618 | 0.0777 | 0.0739 |
| 900 | 0.1438 | 0.1435 | 0.0927 | 0.1165 | 0.1108 |

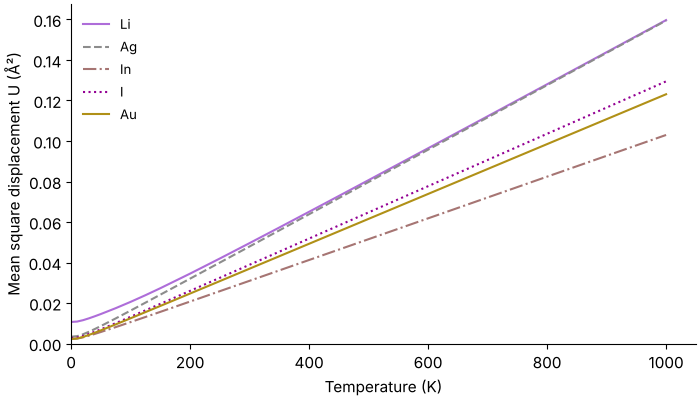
The harmonic mean square displacement along one direction in S97, averaged over directions and over each element's atoms. What remains at 0 K is zero-point motion.

#### The strongest X-ray line, worked through

For 0 1 0, d = 17.5561 Å, so 2θ = 5.03° and sin θ/λ = 0.0285 per Å. Each element's sum is over its atoms in the calculated cell of 60, and holds their phases and thermal factors.

| Element | f (electrons) | Sum, real part | Imaginary part |
| --- | --- | --- | --- |
| Li | 2.89 | 0.243 | 2.968 |
| Ag | 46.71 | −2.815 | −4.458 |
| In | 48.65 | 2.798 | 1.390 |
| I | 52.64 | 0.776 | 0.415 |
| Au | 78.62 | −4.675 | −2.457 |

Adding f times each sum gives |F| = 441.9 electrons. The line's strength is |F|² times the number of equivalent reflections, 2, times the Lorentz and polarisation factor (1 + cos²2θ)/(sin²θ·cos θ) = 1035.9. Neutrons have the same form without the factor 1 + cos²2θ.

#### Lines

From 2θ = 3.1° to 70°, 194 distinct reflections reach 1% of the strongest for X-rays or for neutrons. These are the 150 strongest. Reflections that overlap are listed apart.

| h k l | d (Å) | 2θ (°) | Equivalents | X-ray F (electrons) | X-ray strength (strongest = 100) | Neutron F (fm) | Neutron strength (strongest = 100) |
| --- | --- | --- | --- | --- | --- | --- | --- |
| 0 1 0 | 17.5561 | 5.03 | 2 | 441.9 | 100.0 | 56.9 | 100.0 |
| 0 2 0 | 8.7780 | 10.07 | 2 | 208.1 | 5.5 | 27.6 | 5.9 |
| 0 1 −3 | 7.2323 | 12.23 | 2 | 403.8 | 14.0 | 53.3 | 14.9 |
| 0 2 −3 | 6.8923 | 12.83 | 2 | 217.5 | 3.7 | 30.8 | 4.5 |
| 0 0 3 | 6.4992 | 13.61 | 2 | 730.6 | 36.8 | 63.8 | 17.3 |
| 0 3 0 | 5.8520 | 15.13 | 2 | 308.5 | 5.3 | 39.9 | 5.5 |
| 0 3 −3 | 5.8249 | 15.20 | 2 | 290.2 | 4.6 | 38.0 | 4.9 |
| 1 0 1 | 5.4921 | 16.13 | 2 | 328.2 | 5.3 | 34.9 | 3.7 |
| 1 0 −2 | 5.4579 | 16.23 | 2 | 302.3 | 4.4 | 32.4 | 3.2 |
| 0 1 3 | 5.3668 | 16.50 | 2 | 303.3 | 4.3 | 43.5 | 5.5 |
| 1 −2 1 | 5.1030 | 17.36 | 2 | 160.5 | 1.1 | 23.4 | 1.4 |
| 1 2 −2 | 5.0849 | 17.43 | 2 | 175.8 | 1.3 | 28.4 | 2.1 |
| 0 4 −3 | 4.7466 | 18.68 | 2 | 291.4 | 3.1 | 32.4 | 2.4 |
| 1 −3 1 | 4.4385 | 19.99 | 2 | 253.5 | 2.0 | 12.5 | 0.3 |
| 0 4 0 | 4.3890 | 20.22 | 2 | 208.3 | 1.3 | 25.1 | 1.2 |
| −1 2 2 | 4.2867 | 20.70 | 2 | 233.7 | 1.6 | 30.7 | 1.8 |
| 0 5 −3 | 3.8989 | 22.79 | 2 | 415.2 | 4.1 | 41.4 | 2.7 |
| 1 −4 1 | 3.7903 | 23.45 | 2 | 275.6 | 1.7 | 32.1 | 1.5 |
| 1 −2 4 | 3.7869 | 23.47 | 2 | 249.0 | 1.4 | 35.0 | 1.8 |
| 1 4 −2 | 3.7867 | 23.47 | 2 | 288.8 | 1.9 | 29.0 | 1.2 |
| 1 2 −5 | 3.7572 | 23.66 | 2 | 224.3 | 1.1 | 31.8 | 1.5 |
| 1 3 1 | 3.6774 | 24.18 | 2 | 1449.1 | 44.3 | 161.4 | 36.1 |
| 1 −3 4 | 3.6689 | 24.24 | 2 | 1576.3 | 52.2 | 177.6 | 43.5 |
| −1 3 2 | 3.6618 | 24.29 | 2 | 1452.8 | 44.2 | 161.0 | 35.6 |
| 1 3 −5 | 3.6436 | 24.41 | 2 | 1659.2 | 57.0 | 188.4 | 48.3 |
| 0 3 3 | 3.6208 | 24.57 | 2 | 258.0 | 1.4 | 35.8 | 1.7 |
| 0 2 −6 | 3.6162 | 24.60 | 2 | 234.5 | 1.1 | 33.1 | 1.5 |
| 0 3 −6 | 3.6016 | 24.70 | 2 | 313.9 | 2.0 | 42.2 | 2.4 |
| 1 0 4 | 3.5336 | 25.18 | 2 | 362.0 | 2.5 | 40.2 | 2.1 |
| 1 0 −5 | 3.5064 | 25.38 | 2 | 474.4 | 4.3 | 53.5 | 3.6 |
| 0 1 −6 | 3.4849 | 25.54 | 2 | 406.7 | 3.1 | 54.6 | 3.7 |
| 1 −4 4 | 3.4232 | 26.01 | 2 | 341.1 | 2.1 | 37.9 | 1.7 |
| 0 6 −3 | 3.2673 | 27.27 | 2 | 1390.4 | 31.7 | 167.9 | 31.0 |
| 0 0 6 | 3.2496 | 27.42 | 2 | 523.4 | 4.4 | 74.2 | 6.0 |
| 1 −5 1 | 3.2454 | 27.46 | 2 | 483.5 | 3.8 | 60.7 | 4.0 |
| 1 5 −2 | 3.2444 | 27.47 | 2 | 462.8 | 3.5 | 53.4 | 3.1 |
| 1 4 1 | 3.1540 | 28.27 | 2 | 353.2 | 1.9 | 33.7 | 1.2 |
| −1 4 2 | 3.1431 | 28.37 | 2 | 598.5 | 5.4 | 72.1 | 5.3 |
| 1 −5 4 | 3.1178 | 28.61 | 2 | 484.0 | 3.5 | 60.5 | 3.7 |
| 1 5 −5 | 3.1044 | 28.73 | 2 | 400.2 | 2.3 | 47.4 | 2.2 |
| 2 0 −1 | 3.0182 | 29.57 | 2 | 641.1 | 5.7 | 90.8 | 7.8 |
| 2 1 −1 | 2.9755 | 30.01 | 2 | 451.3 | 2.7 | 61.3 | 3.4 |
| −2 1 1 | 2.9737 | 30.03 | 2 | 355.2 | 1.7 | 49.2 | 2.2 |
| 0 1 6 | 2.9677 | 30.09 | 2 | 633.6 | 5.3 | 84.9 | 6.6 |
| 1 2 4 | 2.9311 | 30.47 | 2 | 438.5 | 2.5 | 58.9 | 3.1 |
| 0 6 0 | 2.9260 | 30.53 | 2 | 384.6 | 1.9 | 39.9 | 1.4 |
| 1 6 −2 | 2.8088 | 31.83 | 2 | 384.4 | 1.7 | 41.1 | 1.4 |
| 1 −6 1 | 2.8086 | 31.84 | 2 | 387.3 | 1.8 | 41.7 | 1.4 |
| 1 −6 4 | 2.8072 | 31.85 | 2 | 406.3 | 1.9 | 44.2 | 1.6 |
| 2 −1 2 | 2.7937 | 32.01 | 2 | 421.2 | 2.1 | 54.6 | 2.4 |
| 2 1 −4 | 2.7772 | 32.21 | 2 | 468.2 | 2.5 | 64.9 | 3.4 |
| 2 2 −4 | 2.7575 | 32.44 | 2 | 358.1 | 1.4 | 52.3 | 2.2 |
| 2 0 2 | 2.7460 | 32.58 | 2 | 1016.4 | 11.6 | 108.6 | 9.3 |
| 1 5 1 | 2.7360 | 32.70 | 2 | 512.9 | 2.9 | 60.9 | 2.9 |
| 2 0 −4 | 2.7290 | 32.79 | 2 | 877.3 | 8.5 | 91.6 | 6.5 |
| −1 5 2 | 2.7281 | 32.80 | 2 | 634.3 | 4.4 | 82.0 | 5.2 |
| 2 −3 2 | 2.6858 | 33.33 | 2 | 308.5 | 1.0 | 43.0 | 1.4 |
| 2 1 2 | 2.6390 | 33.94 | 2 | 471.7 | 2.3 | 67.0 | 3.3 |
| 1 3 4 | 2.6327 | 34.03 | 2 | 517.6 | 2.7 | 60.6 | 2.7 |
| 1 −3 7 | 2.6246 | 34.13 | 2 | 461.3 | 2.2 | 50.0 | 1.8 |
| −1 3 5 | 2.6194 | 34.20 | 2 | 543.4 | 3.0 | 63.3 | 2.9 |
| 1 −7 4 | 2.5205 | 35.59 | 2 | 541.5 | 2.7 | 70.7 | 3.3 |
| 1 −5 7 | 2.5146 | 35.68 | 2 | 519.8 | 2.5 | 65.6 | 2.9 |
| 1 7 −5 | 2.5145 | 35.68 | 2 | 506.7 | 2.4 | 67.4 | 3.0 |
| 1 5 −8 | 2.5010 | 35.88 | 2 | 511.3 | 2.4 | 62.4 | 2.6 |
| 2 4 −1 | 2.4891 | 36.05 | 2 | 403.2 | 1.5 | 51.4 | 1.7 |
| 1 7 −2 | 2.4618 | 36.47 | 2 | 559.5 | 2.7 | 75.3 | 3.6 |
| 1 −7 1 | 2.4612 | 36.48 | 2 | 502.9 | 2.2 | 65.3 | 2.7 |
| 1 6 1 | 2.4032 | 37.39 | 2 | 409.4 | 1.4 | 45.9 | 1.3 |
| −1 6 2 | 2.3974 | 37.48 | 2 | 487.3 | 2.0 | 56.3 | 1.9 |
| 1 −6 7 | 2.3947 | 37.53 | 2 | 409.4 | 1.4 | 46.9 | 1.3 |
| 1 6 −8 | 2.3835 | 37.71 | 2 | 461.5 | 1.7 | 52.3 | 1.6 |
| 0 2 −9 | 2.3620 | 38.07 | 2 | 350.4 | 1.0 | 50.6 | 1.5 |
| −1 4 5 | 2.3558 | 38.17 | 2 | 388.3 | 1.2 | 51.3 | 1.5 |
| 0 6 3 | 2.3108 | 38.94 | 2 | 1142.9 | 9.9 | 141.2 | 11.3 |
| 0 6 −9 | 2.2974 | 39.18 | 2 | 1241.8 | 11.5 | 152.8 | 13.1 |
| 2 5 −1 | 2.2910 | 39.30 | 2 | 508.3 | 1.9 | 58.9 | 1.9 |
| 0 1 −9 | 2.2768 | 39.55 | 2 | 649.1 | 3.1 | 90.1 | 4.5 |
| 2 1 −7 | 2.2721 | 39.63 | 2 | 460.0 | 1.5 | 65.5 | 2.4 |
| 1 8 −5 | 2.2640 | 39.78 | 2 | 499.8 | 1.8 | 68.0 | 2.5 |
| 1 −7 7 | 2.2525 | 39.99 | 2 | 555.6 | 2.2 | 73.8 | 2.9 |
| 1 7 −8 | 2.2435 | 40.16 | 2 | 608.7 | 2.6 | 82.1 | 3.6 |
| 2 0 5 | 2.2206 | 40.60 | 2 | 1785.4 | 22.0 | 217.1 | 24.8 |
| 2 −6 2 | 2.2193 | 40.62 | 2 | 1228.2 | 10.4 | 153.7 | 12.4 |
| 2 6 −4 | 2.2148 | 40.70 | 2 | 1150.7 | 9.1 | 141.3 | 10.5 |
| 2 0 −7 | 2.2026 | 40.94 | 2 | 1712.7 | 19.9 | 207.7 | 22.4 |
| 1 8 −2 | 2.1836 | 41.31 | 2 | 473.3 | 1.5 | 66.6 | 2.3 |
| 0 0 9 | 2.1664 | 41.66 | 2 | 1168.4 | 8.9 | 139.5 | 9.8 |
| 1 7 1 | 2.1360 | 42.28 | 2 | 549.3 | 1.9 | 73.9 | 2.7 |
| 1 5 4 | 2.1343 | 42.31 | 2 | 466.4 | 1.4 | 61.0 | 1.8 |
| −1 7 2 | 2.1315 | 42.37 | 2 | 609.1 | 2.3 | 82.9 | 3.4 |
| −1 5 5 | 2.1266 | 42.47 | 2 | 375.6 | 0.9 | 54.1 | 1.4 |
| 1 8 −8 | 2.0952 | 43.14 | 2 | 551.0 | 1.8 | 73.2 | 2.5 |
| 0 7 3 | 2.0530 | 44.07 | 2 | 648.8 | 2.4 | 71.9 | 2.4 |
| 2 −7 2 | 2.0520 | 44.10 | 2 | 508.8 | 1.5 | 55.0 | 1.4 |
| 2 7 −4 | 2.0491 | 44.16 | 2 | 500.7 | 1.4 | 58.0 | 1.5 |
| 3 0 0 | 1.9909 | 45.52 | 2 | 421.5 | 0.9 | 56.2 | 1.4 |
| 3 0 −3 | 1.9860 | 45.64 | 2 | 490.0 | 1.3 | 65.7 | 1.9 |
| 1 9 −2 | 1.9576 | 46.34 | 2 | 1095.4 | 6.2 | 148.6 | 9.2 |
| 1 −9 1 | 1.9567 | 46.37 | 2 | 995.7 | 5.1 | 136.1 | 7.7 |
| 1 3 7 | 1.9538 | 46.44 | 2 | 885.8 | 4.0 | 118.6 | 5.9 |
| 1 −9 7 | 1.9537 | 46.44 | 2 | 1142.2 | 6.7 | 153.7 | 9.8 |
| 1 −3 10 | 1.9485 | 46.57 | 2 | 978.8 | 4.9 | 131.2 | 7.1 |
| 1 9 −8 | 1.9484 | 46.58 | 2 | 889.8 | 4.0 | 119.3 | 5.9 |
| −1 3 8 | 1.9453 | 46.65 | 2 | 972.5 | 4.8 | 132.7 | 7.3 |
| 1 3 −11 | 1.9386 | 46.83 | 2 | 837.7 | 3.5 | 109.6 | 4.9 |
| −1 8 2 | 1.9149 | 47.44 | 2 | 518.8 | 1.3 | 70.4 | 2.0 |
| 1 2 −11 | 1.8993 | 47.85 | 2 | 411.9 | 0.8 | 65.1 | 1.7 |
| 1 −7 10 | 1.8761 | 48.48 | 2 | 496.1 | 1.1 | 69.0 | 1.8 |
| 1 7 −11 | 1.8682 | 48.70 | 2 | 452.8 | 0.9 | 66.3 | 1.7 |
| 3 −3 3 | 1.8481 | 49.27 | 2 | 948.7 | 4.0 | 126.0 | 6.0 |
| 3 3 0 | 1.8479 | 49.27 | 2 | 1071.2 | 5.1 | 148.9 | 8.3 |
| −3 3 3 | 1.8419 | 49.44 | 2 | 1085.7 | 5.2 | 151.3 | 8.6 |
| 2 6 2 | 1.8387 | 49.54 | 2 | 874.2 | 3.4 | 126.3 | 5.9 |
| 3 3 −6 | 1.8383 | 49.55 | 2 | 844.5 | 3.1 | 114.0 | 4.8 |
| 2 −6 8 | 1.8344 | 49.66 | 2 | 936.4 | 3.8 | 134.1 | 6.7 |
| −2 6 4 | 1.8309 | 49.76 | 2 | 863.4 | 3.3 | 124.3 | 5.7 |
| 2 6 −10 | 1.8218 | 50.03 | 2 | 966.0 | 4.0 | 140.5 | 7.2 |
| 1 4 7 | 1.8133 | 50.28 | 2 | 525.5 | 1.2 | 74.8 | 2.0 |
| 1 8 −11 | 1.8023 | 50.61 | 2 | 399.5 | 0.7 | 60.8 | 1.3 |
| 3 −5 0 | 1.7834 | 51.18 | 2 | 413.7 | 0.7 | 61.7 | 1.3 |
| 1 7 4 | 1.7658 | 51.73 | 2 | 420.9 | 0.7 | 63.1 | 1.4 |
| −1 7 5 | 1.7610 | 51.88 | 2 | 458.3 | 0.8 | 65.4 | 1.5 |
| 0 12 −6 | 1.6337 | 56.27 | 2 | 1358.8 | 6.1 | 186.6 | 10.5 |
| 0 0 12 | 1.6248 | 56.60 | 2 | 1189.1 | 4.6 | 161.9 | 7.9 |
| 1 −8 13 | 1.5213 | 60.84 | 2 | 464.5 | 0.6 | 71.3 | 1.4 |
| 1 3 −14 | 1.5206 | 60.87 | 2 | 490.2 | 0.7 | 72.2 | 1.4 |
| 4 0 −2 | 1.5091 | 61.38 | 2 | 1152.7 | 3.6 | 158.9 | 6.7 |
| 1 9 4 | 1.4942 | 62.06 | 2 | 551.6 | 0.8 | 82.0 | 1.8 |
| −1 9 5 | 1.4911 | 62.21 | 2 | 551.7 | 0.8 | 82.0 | 1.7 |
| 1 −9 13 | 1.4871 | 62.39 | 2 | 638.4 | 1.1 | 96.8 | 2.4 |
| 1 9 −14 | 1.4820 | 62.63 | 2 | 868.0 | 2.0 | 132.4 | 4.5 |
| 1 7 7 | 1.4593 | 63.72 | 2 | 452.2 | 0.5 | 74.4 | 1.4 |
| 0 6 9 | 1.4582 | 63.77 | 2 | 479.4 | 0.6 | 75.2 | 1.4 |
| 0 6 −15 | 1.4515 | 64.10 | 2 | 597.9 | 0.9 | 94.8 | 2.2 |
| 3 3 6 | 1.4446 | 64.45 | 2 | 568.2 | 0.8 | 83.8 | 1.7 |
| 3 −9 6 | 1.4433 | 64.51 | 2 | 794.8 | 1.5 | 125.0 | 3.9 |
| 3 −3 9 | 1.4430 | 64.53 | 2 | 730.4 | 1.3 | 111.9 | 3.1 |
| 3 9 −3 | 1.4430 | 64.53 | 2 | 579.7 | 0.8 | 86.8 | 1.9 |
| 3 −9 0 | 1.4420 | 64.58 | 2 | 628.0 | 1.0 | 93.7 | 2.2 |
| 3 9 −9 | 1.4368 | 64.84 | 2 | 819.9 | 1.6 | 125.8 | 3.9 |
| −3 3 9 | 1.4343 | 64.97 | 2 | 569.9 | 0.8 | 81.8 | 1.6 |
| 3 3 −12 | 1.4310 | 65.14 | 2 | 758.1 | 1.4 | 118.2 | 3.4 |
| 2 12 −4 | 1.4044 | 66.53 | 2 | 594.2 | 0.8 | 81.5 | 1.6 |
| 2 −12 2 | 1.4043 | 66.53 | 2 | 612.1 | 0.9 | 86.5 | 1.8 |
| 2 1 11 | 1.3873 | 67.46 | 2 | 499.1 | 0.6 | 84.2 | 1.6 |
| −3 4 9 | 1.3757 | 68.10 | 2 | 524.8 | 0.6 | 84.7 | 1.6 |
| 4 −6 1 | 1.3711 | 68.36 | 2 | 717.9 | 1.1 | 117.7 | 3.1 |
| 4 6 −5 | 1.3690 | 68.48 | 2 | 721.1 | 1.1 | 119.2 | 3.2 |
| 0 13 0 | 1.3505 | 69.56 | 2 | 506.0 | 0.5 | 86.2 | 1.6 |

### Limits

As a test, six supercells were drawn from the harmonic phonons' own distribution of displacements, with zero-point motion. This is the rms force that the harmonic constants miss in them, as a share of the whole, at the first of 100, 300 and 600 K where it passes 40%. A large share need not shift an element's mean frequency much.

| T (K) | All atoms of S97 | Li | Ag | In | I | Au |
| --- | --- | --- | --- | --- | --- | --- |
| 300 | 50% | 39% | 70% | 29% | 37% | 69% |

Texture, absorption, anomalous scattering and diffuse scattering are left out. Neutrons are strongly absorbed by natural In, and that absorption is left out. In S97 50% of the rms force at 300 K isn't harmonic, so its values at that temperature and above are rough. No separate long-range electric term is added to the phonons, so the splitting of longitudinal from transverse optical modes is missing at Γ and rough near it.

## Local structure and the atoms' vibrations of polymorph S97

The phonons here are calculated in the learned interatomic potential that was used for the structure search.

Total scattering and X-ray absorption fine structure see distances between atoms, blurred by vibration. Neighbours tend to move together, so the blur is less than their separate motions would give. For two atoms joined by the unit vector d, the mean square relative displacement is σ² = d·U₁·d + d·U₂·d − 2⟨(d·u₁)(d·u₂)⟩, where U is an atom's own mean square displacement and the last term is summed over all the phonons with their phases.

### Polymorph S97

The phonons are the learned potential's, from a supercell of 180 atoms and a mesh of 14×4×4 wave vectors. Distances are those of its static structure, with no thermal expansion.

#### Near contacts

Each row is a set of contacts that symmetry makes equal, in the first shell of its two elements. Two elements are listed if their shortest distance is within 1.25 times the larger of their nearest-neighbour distances. A shell ends at the widest gap in their distances that begins within 1.35 times the shortest. σ² is in Å². The last column is the share of the two atoms' separate motion at 300 K that their moving together removes.

| Pair | Length (Å) | In the primitive cell | σ² at 20 K | σ² at 100 K | σ² at 200 K | σ² at 300 K | σ² at 450 K | σ² at 600 K | Correlation |
| --- | --- | --- | --- | --- | --- | --- | --- | --- | --- |
| Li–Ag | 3.348 | 1 | 0.0119 | 0.0208 | 0.0347 | 0.0497 | 0.0730 | 0.0965 | 30% |
| Li–Ag | 3.468 | 1 | 0.0131 | 0.0226 | 0.0380 | 0.0546 | 0.0803 | 0.1062 | 31% |
| Li–Ag | 3.501 | 1 | 0.0133 | 0.0241 | 0.0409 | 0.0590 | 0.0869 | 0.1150 | 35% |
| Li–In | 3.381 | 1 | 0.0097 | 0.0123 | 0.0178 | 0.0243 | 0.0349 | 0.0457 | 60% |
| Li–In | 3.404 | 1 | 0.0095 | 0.0122 | 0.0177 | 0.0243 | 0.0348 | 0.0456 | 59% |
| Li–In | 4.186 | 1 | 0.0112 | 0.0168 | 0.0265 | 0.0375 | 0.0546 | 0.0720 | 51% |
| Li–In | 4.197 | 1 | 0.0112 | 0.0170 | 0.0270 | 0.0382 | 0.0556 | 0.0734 | 49% |
| Li–In | 4.309 | 1 | 0.0115 | 0.0169 | 0.0267 | 0.0376 | 0.0548 | 0.0723 | 47% |
| Li–In | 4.318 | 1 | 0.0115 | 0.0170 | 0.0268 | 0.0378 | 0.0550 | 0.0726 | 50% |
| Li–In | 4.322 | 1 | 0.0115 | 0.0169 | 0.0267 | 0.0376 | 0.0548 | 0.0723 | 48% |
| Li–In | 4.325 | 1 | 0.0120 | 0.0178 | 0.0284 | 0.0402 | 0.0586 | 0.0773 | 51% |
| Li–In | 4.332 | 1 | 0.0115 | 0.0172 | 0.0272 | 0.0384 | 0.0560 | 0.0738 | 48% |
| Li–In | 4.332 | 1 | 0.0115 | 0.0170 | 0.0270 | 0.0381 | 0.0555 | 0.0732 | 48% |
| Li–In | 4.333 | 1 | 0.0122 | 0.0179 | 0.0284 | 0.0403 | 0.0588 | 0.0776 | 49% |
| Li–In | 4.339 | 1 | 0.0115 | 0.0171 | 0.0271 | 0.0382 | 0.0557 | 0.0735 | 49% |
| Li–In | 4.339 | 1 | 0.0115 | 0.0169 | 0.0266 | 0.0375 | 0.0546 | 0.0720 | 50% |
| Li–In | 4.344 | 1 | 0.0122 | 0.0181 | 0.0289 | 0.0410 | 0.0598 | 0.0790 | 49% |
| Li–In | 4.365 | 1 | 0.0115 | 0.0171 | 0.0270 | 0.0382 | 0.0556 | 0.0734 | 48% |
| Li–In | 4.392 | 1 | 0.0121 | 0.0182 | 0.0291 | 0.0412 | 0.0602 | 0.0795 | 48% |
| Li–I | 2.699 | 1 | 0.0083 | 0.0091 | 0.0116 | 0.0151 | 0.0211 | 0.0274 | 81% |
| Li–I | 2.703 | 1 | 0.0084 | 0.0092 | 0.0118 | 0.0154 | 0.0215 | 0.0279 | 81% |
| Li–I | 2.735 | 1 | 0.0092 | 0.0100 | 0.0130 | 0.0172 | 0.0242 | 0.0315 | 78% |
| Li–I | 2.737 | 1 | 0.0091 | 0.0100 | 0.0131 | 0.0173 | 0.0243 | 0.0317 | 79% |
| Li–I | 2.737 | 1 | 0.0091 | 0.0100 | 0.0131 | 0.0173 | 0.0243 | 0.0317 | 78% |
| Li–I | 2.738 | 1 | 0.0092 | 0.0101 | 0.0132 | 0.0175 | 0.0246 | 0.0321 | 78% |
| Li–I | 2.739 | 1 | 0.0088 | 0.0099 | 0.0130 | 0.0173 | 0.0243 | 0.0316 | 79% |
| Li–I | 2.740 | 1 | 0.0092 | 0.0101 | 0.0133 | 0.0176 | 0.0248 | 0.0323 | 78% |
| Li–I | 2.740 | 1 | 0.0092 | 0.0101 | 0.0133 | 0.0176 | 0.0248 | 0.0322 | 80% |
| Li–I | 2.743 | 1 | 0.0094 | 0.0104 | 0.0137 | 0.0183 | 0.0258 | 0.0336 | 80% |
| Li–I | 2.745 | 1 | 0.0092 | 0.0102 | 0.0135 | 0.0179 | 0.0252 | 0.0328 | 79% |
| Li–I | 2.745 | 1 | 0.0093 | 0.0102 | 0.0135 | 0.0180 | 0.0253 | 0.0330 | 80% |
| Li–I | 2.746 | 1 | 0.0093 | 0.0102 | 0.0135 | 0.0180 | 0.0253 | 0.0330 | 79% |
| Li–I | 2.755 | 1 | 0.0095 | 0.0105 | 0.0139 | 0.0186 | 0.0263 | 0.0342 | 78% |
| Li–I | 2.760 | 1 | 0.0098 | 0.0108 | 0.0146 | 0.0196 | 0.0277 | 0.0362 | 80% |
| Li–I | 2.763 | 1 | 0.0097 | 0.0107 | 0.0144 | 0.0193 | 0.0273 | 0.0356 | 78% |
| Li–I | 2.763 | 1 | 0.0096 | 0.0107 | 0.0144 | 0.0192 | 0.0272 | 0.0355 | 78% |
| Li–I | 2.764 | 1 | 0.0097 | 0.0107 | 0.0144 | 0.0193 | 0.0273 | 0.0356 | 80% |
| Li–I | 2.769 | 1 | 0.0099 | 0.0111 | 0.0151 | 0.0202 | 0.0287 | 0.0375 | 80% |
| Li–I | 2.772 | 1 | 0.0097 | 0.0108 | 0.0146 | 0.0196 | 0.0277 | 0.0361 | 78% |
| Li–I | 2.774 | 1 | 0.0099 | 0.0111 | 0.0152 | 0.0205 | 0.0291 | 0.0380 | 80% |
| Li–I | 2.775 | 1 | 0.0103 | 0.0115 | 0.0159 | 0.0215 | 0.0306 | 0.0400 | 81% |
| Li–I | 2.776 | 1 | 0.0098 | 0.0110 | 0.0148 | 0.0199 | 0.0283 | 0.0369 | 79% |
| Li–I | 2.789 | 1 | 0.0102 | 0.0114 | 0.0157 | 0.0212 | 0.0301 | 0.0394 | 78% |
| Li–Au | 3.346 | 1 | 0.0148 | 0.0297 | 0.0523 | 0.0761 | 0.1126 | 0.1493 | 26% |
| Li–Au | 3.517 | 1 | 0.0142 | 0.0260 | 0.0448 | 0.0648 | 0.0956 | 0.1268 | 27% |
| Li–Au | 3.556 | 1 | 0.0138 | 0.0253 | 0.0434 | 0.0627 | 0.0925 | 0.1225 | 29% |
| Li–Au | 3.579 | 1 | 0.0141 | 0.0260 | 0.0448 | 0.0649 | 0.0957 | 0.1268 | 25% |
| Li–Au | 3.601 | 1 | 0.0140 | 0.0257 | 0.0442 | 0.0640 | 0.0943 | 0.1250 | 29% |
| Li–Au | 3.623 | 1 | 0.0143 | 0.0270 | 0.0468 | 0.0679 | 0.1002 | 0.1328 | 34% |
| Ag–Ag | 3.071 | 1 | 0.0060 | 0.0176 | 0.0341 | 0.0508 | 0.0760 | 0.1013 | 35% |
| Ag–Ag | 3.094 | 1 | 0.0063 | 0.0187 | 0.0364 | 0.0543 | 0.0812 | 0.1082 | 32% |
| Ag–Ag | 3.251 | 1 | 0.0095 | 0.0342 | 0.0673 | 0.1006 | 0.1506 | 0.2008 | 1% |
| Ag–I | 2.798 | 1 | 0.0026 | 0.0040 | 0.0071 | 0.0104 | 0.0154 | 0.0204 | 87% |
| Ag–I | 2.804 | 1 | 0.0027 | 0.0044 | 0.0077 | 0.0113 | 0.0168 | 0.0223 | 88% |
| Ag–I | 2.810 | 1 | 0.0027 | 0.0044 | 0.0078 | 0.0114 | 0.0169 | 0.0225 | 86% |
| Ag–I | 2.840 | 1 | 0.0028 | 0.0047 | 0.0085 | 0.0125 | 0.0185 | 0.0246 | 85% |
| Ag–I | 2.844 | 1 | 0.0028 | 0.0048 | 0.0086 | 0.0126 | 0.0187 | 0.0248 | 83% |
| Ag–I | 2.849 | 1 | 0.0027 | 0.0047 | 0.0084 | 0.0124 | 0.0184 | 0.0244 | 83% |
| Ag–I | 2.853 | 1 | 0.0027 | 0.0048 | 0.0086 | 0.0127 | 0.0188 | 0.0250 | 80% |
| Ag–I | 2.855 | 1 | 0.0028 | 0.0047 | 0.0084 | 0.0123 | 0.0182 | 0.0242 | 83% |
| Ag–I | 2.863 | 1 | 0.0028 | 0.0048 | 0.0086 | 0.0126 | 0.0187 | 0.0249 | 81% |
| Ag–I | 2.864 | 1 | 0.0028 | 0.0050 | 0.0089 | 0.0131 | 0.0195 | 0.0259 | 81% |
| Ag–I | 2.865 | 1 | 0.0031 | 0.0057 | 0.0103 | 0.0152 | 0.0226 | 0.0300 | 82% |
| Ag–I | 2.874 | 1 | 0.0031 | 0.0057 | 0.0103 | 0.0152 | 0.0226 | 0.0300 | 82% |
| Ag–I | 2.875 | 1 | 0.0029 | 0.0052 | 0.0093 | 0.0137 | 0.0204 | 0.0271 | 83% |
| Ag–I | 2.881 | 1 | 0.0030 | 0.0055 | 0.0100 | 0.0147 | 0.0219 | 0.0291 | 82% |
| Ag–I | 2.885 | 1 | 0.0032 | 0.0061 | 0.0112 | 0.0165 | 0.0246 | 0.0327 | 82% |
| Ag–I | 2.898 | 1 | 0.0033 | 0.0064 | 0.0117 | 0.0173 | 0.0258 | 0.0343 | 81% |
| Ag–I | 2.902 | 1 | 0.0034 | 0.0067 | 0.0124 | 0.0183 | 0.0272 | 0.0362 | 82% |
| Ag–I | 2.911 | 1 | 0.0036 | 0.0076 | 0.0141 | 0.0209 | 0.0311 | 0.0414 | 80% |
| Ag–I | 2.915 | 1 | 0.0033 | 0.0061 | 0.0112 | 0.0166 | 0.0247 | 0.0328 | 80% |
| Ag–I | 2.919 | 1 | 0.0034 | 0.0067 | 0.0125 | 0.0184 | 0.0275 | 0.0365 | 79% |
| Ag–I | 2.931 | 1 | 0.0035 | 0.0068 | 0.0126 | 0.0185 | 0.0276 | 0.0368 | 79% |
| Ag–I | 2.935 | 1 | 0.0034 | 0.0068 | 0.0127 | 0.0187 | 0.0279 | 0.0371 | 76% |
| Ag–I | 2.936 | 1 | 0.0034 | 0.0068 | 0.0126 | 0.0187 | 0.0278 | 0.0370 | 77% |
| Ag–I | 2.944 | 1 | 0.0036 | 0.0071 | 0.0133 | 0.0196 | 0.0293 | 0.0390 | 77% |
| Ag–Au | 2.990 | 1 | 0.0040 | 0.0103 | 0.0197 | 0.0293 | 0.0439 | 0.0584 | 62% |
| Ag–Au | 3.014 | 1 | 0.0043 | 0.0114 | 0.0220 | 0.0328 | 0.0490 | 0.0652 | 57% |
| Ag–Au | 3.014 | 1 | 0.0043 | 0.0116 | 0.0223 | 0.0332 | 0.0496 | 0.0661 | 57% |
| Ag–Au | 3.017 | 1 | 0.0043 | 0.0115 | 0.0221 | 0.0329 | 0.0492 | 0.0655 | 56% |
| Ag–Au | 3.032 | 1 | 0.0045 | 0.0126 | 0.0243 | 0.0362 | 0.0541 | 0.0720 | 51% |
| Ag–Au | 3.088 | 1 | 0.0061 | 0.0200 | 0.0391 | 0.0583 | 0.0873 | 0.1164 | 33% |
| Ag–Au | 3.103 | 1 | 0.0060 | 0.0195 | 0.0381 | 0.0569 | 0.0852 | 0.1136 | 36% |
| Ag–Au | 3.103 | 1 | 0.0062 | 0.0200 | 0.0392 | 0.0586 | 0.0878 | 0.1169 | 34% |
| Ag–Au | 3.133 | 1 | 0.0074 | 0.0260 | 0.0511 | 0.0764 | 0.1145 | 0.1526 | 22% |
| Ag–Au | 3.728 | 1 | 0.0060 | 0.0195 | 0.0382 | 0.0570 | 0.0853 | 0.1137 | 23% |
| Ag–Au | 3.732 | 1 | 0.0066 | 0.0225 | 0.0442 | 0.0661 | 0.0989 | 0.1318 | 23% |
| Ag–Au | 3.746 | 1 | 0.0067 | 0.0230 | 0.0451 | 0.0674 | 0.1009 | 0.1344 | 23% |
| Ag–Au | 3.763 | 1 | 0.0061 | 0.0201 | 0.0394 | 0.0589 | 0.0881 | 0.1175 | 23% |
| Ag–Au | 3.787 | 1 | 0.0062 | 0.0205 | 0.0402 | 0.0601 | 0.0900 | 0.1199 | 24% |
| Ag–Au | 3.817 | 1 | 0.0068 | 0.0234 | 0.0460 | 0.0687 | 0.1029 | 0.1372 | 28% |
| Ag–Au | 3.823 | 1 | 0.0066 | 0.0224 | 0.0439 | 0.0656 | 0.0982 | 0.1308 | 23% |
| Ag–Au | 3.850 | 1 | 0.0058 | 0.0184 | 0.0361 | 0.0538 | 0.0806 | 0.1074 | 28% |
| Ag–Au | 3.907 | 1 | 0.0055 | 0.0175 | 0.0342 | 0.0511 | 0.0765 | 0.1020 | 30% |
| In–I | 2.717 | 1 | 0.0016 | 0.0019 | 0.0028 | 0.0040 | 0.0058 | 0.0076 | 93% |
| In–I | 2.718 | 1 | 0.0016 | 0.0019 | 0.0028 | 0.0040 | 0.0058 | 0.0077 | 93% |
| In–I | 2.718 | 1 | 0.0016 | 0.0018 | 0.0028 | 0.0039 | 0.0057 | 0.0075 | 94% |
| In–I | 2.719 | 1 | 0.0016 | 0.0018 | 0.0028 | 0.0040 | 0.0058 | 0.0076 | 93% |
| In–I | 2.720 | 1 | 0.0016 | 0.0018 | 0.0028 | 0.0040 | 0.0057 | 0.0076 | 93% |
| In–I | 2.720 | 1 | 0.0016 | 0.0018 | 0.0028 | 0.0040 | 0.0058 | 0.0076 | 93% |
| In–I | 2.720 | 1 | 0.0016 | 0.0019 | 0.0028 | 0.0040 | 0.0058 | 0.0076 | 94% |
| In–I | 2.720 | 1 | 0.0016 | 0.0019 | 0.0028 | 0.0040 | 0.0058 | 0.0076 | 94% |
| In–I | 2.721 | 1 | 0.0016 | 0.0019 | 0.0029 | 0.0040 | 0.0059 | 0.0077 | 93% |
| In–I | 2.721 | 1 | 0.0016 | 0.0019 | 0.0028 | 0.0040 | 0.0058 | 0.0077 | 94% |
| In–I | 2.721 | 1 | 0.0016 | 0.0019 | 0.0029 | 0.0040 | 0.0058 | 0.0077 | 94% |
| In–I | 2.722 | 1 | 0.0016 | 0.0019 | 0.0028 | 0.0040 | 0.0058 | 0.0076 | 93% |
| In–I | 2.723 | 1 | 0.0016 | 0.0019 | 0.0029 | 0.0040 | 0.0059 | 0.0077 | 93% |
| In–I | 2.723 | 1 | 0.0016 | 0.0019 | 0.0029 | 0.0040 | 0.0058 | 0.0077 | 94% |
| In–I | 2.723 | 1 | 0.0016 | 0.0019 | 0.0029 | 0.0040 | 0.0058 | 0.0077 | 93% |
| In–I | 2.723 | 1 | 0.0016 | 0.0019 | 0.0029 | 0.0040 | 0.0058 | 0.0077 | 93% |
| In–I | 2.723 | 1 | 0.0016 | 0.0019 | 0.0029 | 0.0041 | 0.0059 | 0.0078 | 94% |
| In–I | 2.724 | 1 | 0.0016 | 0.0019 | 0.0029 | 0.0040 | 0.0059 | 0.0077 | 93% |
| In–I | 2.724 | 1 | 0.0016 | 0.0019 | 0.0029 | 0.0040 | 0.0059 | 0.0077 | 94% |
| In–I | 2.725 | 1 | 0.0016 | 0.0019 | 0.0029 | 0.0040 | 0.0059 | 0.0078 | 93% |
| In–I | 2.725 | 1 | 0.0016 | 0.0019 | 0.0029 | 0.0040 | 0.0059 | 0.0077 | 93% |
| In–I | 2.725 | 1 | 0.0016 | 0.0019 | 0.0029 | 0.0040 | 0.0059 | 0.0078 | 93% |
| In–I | 2.727 | 1 | 0.0016 | 0.0019 | 0.0029 | 0.0041 | 0.0059 | 0.0078 | 93% |
| In–I | 2.727 | 1 | 0.0016 | 0.0019 | 0.0029 | 0.0041 | 0.0059 | 0.0078 | 93% |
| Au–I | 2.562 | 1 | 0.0012 | 0.0014 | 0.0021 | 0.0030 | 0.0044 | 0.0057 | 95% |
| Au–I | 2.563 | 1 | 0.0012 | 0.0014 | 0.0022 | 0.0030 | 0.0044 | 0.0058 | 95% |
| Au–I | 2.564 | 1 | 0.0012 | 0.0014 | 0.0021 | 0.0030 | 0.0043 | 0.0057 | 95% |
| Au–I | 2.565 | 1 | 0.0012 | 0.0014 | 0.0022 | 0.0031 | 0.0045 | 0.0060 | 96% |
| Au–I | 2.565 | 1 | 0.0012 | 0.0014 | 0.0021 | 0.0030 | 0.0044 | 0.0058 | 95% |
| Au–I | 2.565 | 1 | 0.0012 | 0.0014 | 0.0022 | 0.0030 | 0.0044 | 0.0058 | 96% |
| Au–I | 2.565 | 1 | 0.0012 | 0.0014 | 0.0022 | 0.0031 | 0.0045 | 0.0059 | 95% |
| Au–I | 2.567 | 1 | 0.0012 | 0.0014 | 0.0022 | 0.0031 | 0.0045 | 0.0059 | 95% |
| Au–I | 2.568 | 1 | 0.0012 | 0.0014 | 0.0022 | 0.0031 | 0.0044 | 0.0059 | 95% |
| Au–I | 2.568 | 1 | 0.0012 | 0.0014 | 0.0022 | 0.0031 | 0.0045 | 0.0059 | 95% |
| Au–I | 2.570 | 1 | 0.0012 | 0.0014 | 0.0022 | 0.0031 | 0.0045 | 0.0059 | 95% |
| Au–I | 2.571 | 1 | 0.0012 | 0.0015 | 0.0022 | 0.0031 | 0.0045 | 0.0060 | 95% |
| Au–Au | 3.038 | 1 | 0.0036 | 0.0099 | 0.0192 | 0.0287 | 0.0429 | 0.0572 | 60% |
| Au–Au | 3.068 | 1 | 0.0041 | 0.0121 | 0.0236 | 0.0353 | 0.0528 | 0.0703 | 54% |
| Au–Au | 3.088 | 1 | 0.0044 | 0.0137 | 0.0268 | 0.0401 | 0.0600 | 0.0800 | 49% |

Where a shell is narrow, a measurement sees its thermal σ² and the static variance of its lengths added together. By kind, and split at any gap of over 0.2 Å, these are:

| Pair | Contacts in the primitive cell | Mean length (Å) | Static variance (Å²) | Thermal σ² at 20 K (Å²) | At 300 K | Range of lengths (Å) | Range of σ² at 300 K |
| --- | --- | --- | --- | --- | --- | --- | --- |
| Li–Ag | 3 | 3.439 | 0.0043 | 0.0128 | 0.0545 | 3.348 to 3.501 | 0.0497 to 0.0590 |
| Li–In from 3.38 Å | 2 | 3.393 | 0.0001 | 0.0096 | 0.0243 | 3.381 to 3.404 | 0.0243 to 0.0243 |
| Li–In from 4.19 Å | 14 | 4.317 | 0.0030 | 0.0117 | 0.0387 | 4.186 to 4.392 | 0.0375 to 0.0412 |
| Li–I | 24 | 2.750 | 0.0005 | 0.0094 | 0.0185 | 2.699 to 2.789 | 0.0151 to 0.0215 |
| Li–Au | 6 | 3.537 | 0.0084 | 0.0142 | 0.0667 | 3.346 to 3.623 | 0.0627 to 0.0761 |
| Ag–Ag | 3 | 3.139 | 0.0064 | 0.0072 | 0.0686 | 3.071 to 3.251 | 0.0508 to 0.1006 |
| Ag–I | 24 | 2.877 | 0.0017 | 0.0031 | 0.0152 | 2.798 to 2.944 | 0.0104 to 0.0209 |
| Ag–Au from 2.99 Å | 9 | 3.055 | 0.0024 | 0.0052 | 0.0461 | 2.990 to 3.133 | 0.0293 to 0.0764 |
| Ag–Au from 3.73 Å | 9 | 3.795 | 0.0032 | 0.0063 | 0.0610 | 3.728 to 3.907 | 0.0511 to 0.0687 |
| In–I | 24 | 2.722 | 0.0000 | 0.0016 | 0.0040 | 2.717 to 2.727 | 0.0039 to 0.0041 |
| Au–I | 12 | 2.566 | 0.0000 | 0.0012 | 0.0031 | 2.562 to 2.571 | 0.0030 to 0.0031 |
| Au–Au | 3 | 3.065 | 0.0004 | 0.0040 | 0.0347 | 3.038 to 3.088 | 0.0287 to 0.0401 |

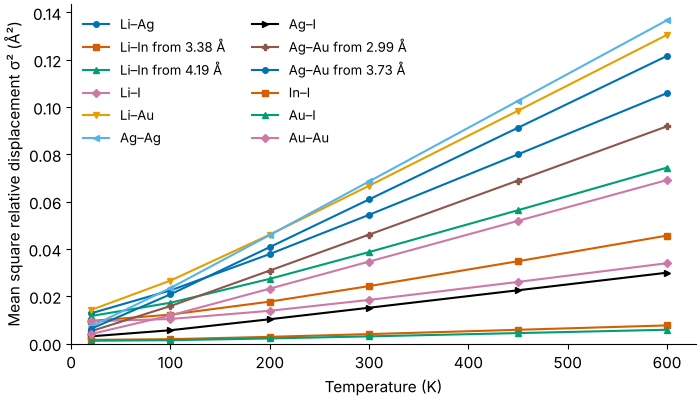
The mean σ² of each kind of near contact in S97. A stiff bond has a small value that rises slowly.

#### Pair distribution

Every pair within 13.5 Å adds a Gaussian of variance σ² at its distance. With ρᵢⱼ(r) the pairs of two elements per Å and per atom, each counted from both of its atoms, ρ the atoms per Å³ and w an element's weight, G(r) = Σ wᵢ·wⱼ·ρᵢⱼ(r)/(⟨w⟩²·r) − 4πr·ρ. Here ρ = 1/36.226. For X-rays w is taken as the atomic number, and for neutrons it is the natural element's scattering length in pymatgen's table. That length is negative for Li, whose pairs with the other elements give negative peaks. At 300 K, in 1/Å²:

| r (Å) | X-rays | neutrons |
| --- | --- | --- |
| 1.20 | −0.42 | −0.42 |
| 1.30 | −0.45 | −0.45 |
| 1.40 | −0.49 | −0.49 |
| 1.50 | −0.52 | −0.52 |
| 1.60 | −0.56 | −0.56 |
| 1.70 | −0.59 | −0.59 |
| 1.80 | −0.62 | −0.62 |
| 1.90 | −0.66 | −0.66 |
| 2.00 | −0.69 | −0.69 |
| 2.10 | −0.73 | −0.73 |
| 2.20 | −0.76 | −0.76 |
| 2.30 | −0.80 | −0.80 |
| 2.40 | −0.80 | −0.82 |
| 2.50 | 0.14 | 0.11 |
| 2.60 | 1.15 | 0.99 |
| 2.70 | 1.56 | 1.15 |
| 2.80 | 1.00 | 0.88 |
| 2.90 | 0.30 | 0.48 |
| 3.00 | −0.03 | 0.19 |
| 3.10 | −0.40 | −0.26 |
| 3.20 | −0.68 | −0.62 |
| 3.30 | −0.86 | −0.87 |
| 3.40 | −0.95 | −0.99 |
| 3.50 | −0.95 | −0.99 |
| 3.60 | −0.83 | −0.84 |
| 3.70 | −0.61 | −0.57 |
| 3.80 | −0.28 | −0.21 |
| 3.90 | 0.10 | 0.21 |
| 4.00 | 0.50 | 0.63 |
| 4.10 | 0.89 | 1.04 |
| 4.20 | 1.23 | 1.38 |
| 4.30 | 1.42 | 1.58 |
| 4.40 | 1.41 | 1.57 |
| 4.50 | 1.21 | 1.35 |
| 4.60 | 0.88 | 0.98 |
| 4.70 | 0.54 | 0.59 |
| 4.80 | 0.31 | 0.28 |
| 4.90 | 0.18 | 0.09 |
| 5.00 | 0.13 | 0.00 |
| 5.10 | 0.16 | 0.03 |
| 5.20 | −0.11 | −0.24 |
| 5.30 | −0.41 | −0.52 |
| 5.40 | −0.58 | −0.64 |
| 5.50 | −0.68 | −0.70 |
| 5.60 | −0.71 | −0.70 |
| 5.70 | −0.67 | −0.63 |
| 5.80 | −0.58 | −0.52 |
| 5.90 | −0.46 | −0.38 |
| 6.00 | −0.36 | −0.28 |
| 6.10 | −0.30 | −0.23 |
| 6.20 | −0.29 | −0.23 |
| 6.30 | −0.27 | −0.25 |
| 6.40 | −0.22 | −0.24 |
| 6.50 | −0.14 | −0.21 |
| 6.60 | −0.09 | −0.19 |
| 6.70 | −0.10 | −0.20 |
| 6.80 | −0.20 | −0.27 |
| 6.90 | −0.32 | −0.35 |
| 7.00 | −0.39 | −0.37 |
| 7.10 | −0.31 | −0.24 |
| 7.20 | −0.07 | 0.05 |
| 7.30 | 0.29 | 0.47 |
| 7.40 | 0.70 | 0.90 |
| 7.50 | 1.03 | 1.24 |
| 7.60 | 1.19 | 1.37 |
| 7.70 | 1.17 | 1.30 |
| 7.80 | 1.01 | 1.07 |
| 7.90 | 0.76 | 0.75 |
| 8.00 | 0.47 | 0.43 |

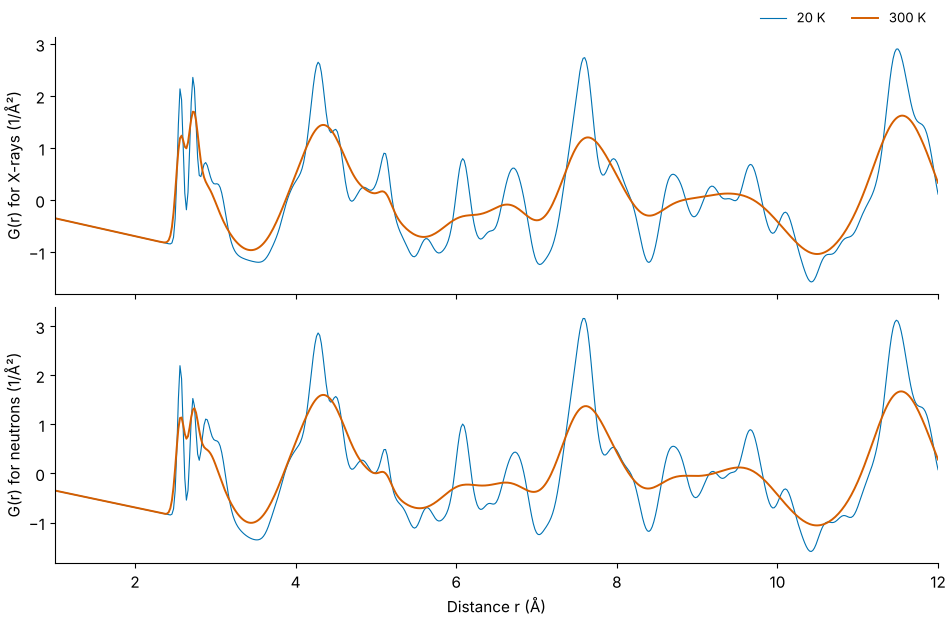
The reduced pair distribution function of S97 at 20 and 300 K, weighted for X-rays and for neutrons. The peaks' widths come from harmonic vibration alone, with no instrument's blur.

#### Kinetic energies and isotopes

An atom's kinetic energy K is half of its share of every mode's energy, and its mean force constant is its mass times its mean square angular frequency. K exceeds the classical 3kT/2 by an amount that, when hot, goes as the force constant over the mass, so among one element's sites the stiffest draws the heavy isotopes most. Modes too soft to count elsewhere are given their classical energy here. For a nominal isotope one unit heavier than the element's mean mass m, whether or not it has one, ln β = (K/kT − 3/2)/(m + 1), to first order in the mass. For the first site below at 300 K that is (44.741/25.852 − 1.5)/(6.94 + 1) = 29.05×10⁻³. Between two phases at equilibrium the difference of their 1000 ln β is the vibrational part of the fractionation, per thousand. In the heaviest elements the nucleus's size matters more.

| Element | Atoms | Nearest neighbour (Å) | K at 20 K (meV) | K at 300 K | K at 600 K | Force constant (N/m) | 1000 ln β at 300 K | At 600 K |
| --- | --- | --- | --- | --- | --- | --- | --- | --- |
| Li | 1 | 2.735 | 26.382 | 44.741 | 80.610 | 34 | 29.05 | 7.44 |
| Li | 1 | 2.755 | 24.637 | 44.017 | 80.233 | 30 | 25.52 | 6.52 |
| Li | 1 | 2.737 | 26.338 | 44.721 | 80.600 | 34 | 28.95 | 7.41 |
| Li | 1 | 2.745 | 25.015 | 44.174 | 80.315 | 31 | 26.29 | 6.72 |
| Li | 1 | 2.699 | 26.862 | 44.999 | 80.748 | 35 | 30.31 | 7.78 |
| Li | 1 | 2.739 | 25.245 | 44.316 | 80.390 | 31 | 26.98 | 6.90 |
| Ag | 1 | 2.855 | 6.749 | 39.232 | 77.784 | 39 | 0.16 | 0.04 |
| Ag | 1 | 2.810 | 6.575 | 39.212 | 77.774 | 37 | 0.15 | 0.04 |
| Ag | 1 | 2.849 | 6.828 | 39.240 | 77.788 | 40 | 0.16 | 0.04 |
| Ag | 1 | 2.804 | 6.460 | 39.206 | 77.771 | 37 | 0.15 | 0.04 |
| Ag | 1 | 2.853 | 6.831 | 39.240 | 77.788 | 40 | 0.16 | 0.04 |
| Ag | 1 | 2.798 | 6.734 | 39.242 | 77.789 | 40 | 0.16 | 0.04 |
| In | 1 | 2.721 | 11.889 | 40.323 | 78.336 | 142 | 0.52 | 0.13 |
| In | 1 | 2.721 | 11.921 | 40.340 | 78.345 | 144 | 0.52 | 0.13 |
| In | 1 | 2.718 | 11.935 | 40.336 | 78.343 | 144 | 0.52 | 0.13 |
| In | 1 | 2.718 | 11.919 | 40.339 | 78.344 | 144 | 0.52 | 0.13 |
| In | 1 | 2.717 | 11.967 | 40.350 | 78.350 | 145 | 0.52 | 0.13 |
| In | 1 | 2.720 | 11.992 | 40.370 | 78.360 | 147 | 0.53 | 0.13 |
| I | 1 | 2.719 | 6.893 | 39.356 | 77.847 | 59 | 0.17 | 0.04 |
| I | 1 | 2.565 | 8.734 | 39.626 | 77.983 | 86 | 0.26 | 0.06 |
| I | 1 | 2.565 | 8.212 | 39.560 | 77.950 | 80 | 0.24 | 0.06 |
| I | 1 | 2.727 | 7.572 | 39.425 | 77.881 | 66 | 0.20 | 0.05 |
| I | 1 | 2.699 | 6.962 | 39.378 | 77.859 | 61 | 0.18 | 0.05 |
| I | 1 | 2.722 | 6.926 | 39.359 | 77.849 | 59 | 0.18 | 0.04 |
| I | 1 | 2.563 | 8.415 | 39.600 | 77.970 | 84 | 0.25 | 0.06 |
| I | 1 | 2.725 | 6.869 | 39.349 | 77.844 | 58 | 0.17 | 0.04 |
| I | 1 | 2.717 | 7.229 | 39.380 | 77.859 | 61 | 0.18 | 0.05 |
| I | 1 | 2.724 | 6.885 | 39.353 | 77.846 | 58 | 0.17 | 0.04 |
| I | 1 | 2.570 | 8.719 | 39.600 | 77.970 | 83 | 0.25 | 0.06 |
| I | 1 | 2.723 | 6.810 | 39.345 | 77.842 | 58 | 0.17 | 0.04 |
| I | 1 | 2.703 | 6.985 | 39.375 | 77.857 | 61 | 0.18 | 0.05 |
| I | 1 | 2.565 | 8.741 | 39.619 | 77.980 | 85 | 0.25 | 0.06 |
| I | 1 | 2.565 | 8.244 | 39.575 | 77.958 | 81 | 0.24 | 0.06 |
| I | 1 | 2.725 | 7.613 | 39.432 | 77.885 | 66 | 0.20 | 0.05 |
| I | 1 | 2.725 | 6.899 | 39.354 | 77.846 | 59 | 0.17 | 0.04 |
| I | 1 | 2.727 | 6.803 | 39.339 | 77.839 | 57 | 0.17 | 0.04 |
| I | 1 | 2.568 | 8.242 | 39.560 | 77.950 | 79 | 0.24 | 0.06 |
| I | 1 | 2.723 | 6.890 | 39.354 | 77.846 | 59 | 0.17 | 0.04 |
| I | 1 | 2.721 | 7.239 | 39.379 | 77.858 | 61 | 0.18 | 0.05 |
| I | 1 | 2.720 | 6.886 | 39.359 | 77.849 | 59 | 0.18 | 0.04 |
| I | 1 | 2.568 | 8.849 | 39.631 | 77.985 | 87 | 0.26 | 0.06 |
| I | 1 | 2.718 | 6.859 | 39.356 | 77.848 | 59 | 0.17 | 0.04 |
| I | 1 | 2.723 | 6.855 | 39.348 | 77.843 | 58 | 0.17 | 0.04 |
| I | 1 | 2.567 | 8.768 | 39.623 | 77.981 | 86 | 0.26 | 0.06 |
| I | 1 | 2.562 | 8.408 | 39.606 | 77.974 | 84 | 0.25 | 0.06 |
| I | 1 | 2.723 | 7.709 | 39.447 | 77.893 | 68 | 0.20 | 0.05 |
| I | 1 | 2.724 | 6.935 | 39.360 | 77.849 | 59 | 0.18 | 0.04 |
| I | 1 | 2.723 | 6.869 | 39.348 | 77.843 | 58 | 0.17 | 0.04 |
| I | 1 | 2.564 | 8.341 | 39.583 | 77.962 | 82 | 0.24 | 0.06 |
| I | 1 | 2.720 | 6.859 | 39.353 | 77.846 | 58 | 0.17 | 0.04 |
| I | 1 | 2.718 | 7.267 | 39.383 | 77.860 | 61 | 0.18 | 0.05 |
| I | 1 | 2.721 | 6.896 | 39.355 | 77.847 | 59 | 0.17 | 0.04 |
| I | 1 | 2.571 | 8.874 | 39.636 | 77.988 | 87 | 0.26 | 0.07 |
| I | 1 | 2.721 | 6.862 | 39.351 | 77.845 | 58 | 0.17 | 0.04 |
| Au | 1 | 2.563 | 6.639 | 39.411 | 77.876 | 100 | 0.12 | 0.03 |
| Au | 1 | 2.565 | 6.759 | 39.417 | 77.879 | 101 | 0.12 | 0.03 |
| Au | 1 | 2.565 | 6.728 | 39.416 | 77.879 | 101 | 0.12 | 0.03 |
| Au | 1 | 2.565 | 6.725 | 39.416 | 77.878 | 101 | 0.12 | 0.03 |
| Au | 1 | 2.562 | 6.780 | 39.428 | 77.884 | 103 | 0.13 | 0.03 |
| Au | 1 | 2.567 | 6.810 | 39.420 | 77.880 | 102 | 0.13 | 0.03 |

### Limits

As a test, six supercells were drawn from the harmonic phonons' own distribution of displacements, with zero-point motion. This is the rms force that the harmonic constants miss in them, as a share of the whole, at the first of 100, 300 and 600 K where it passes 40%. A large share need not shift an element's mean frequency much.

| T (K) | All atoms of S97 | Li | Ag | In | I | Au |
| --- | --- | --- | --- | --- | --- | --- |
| 300 | 50% | 39% | 70% | 29% | 37% | 69% |

The motion is harmonic, so the peaks are symmetric. These values have no error bar of their own. In S97 50% of the rms force at 300 K isn't harmonic, so its values at that temperature and above are rough. No separate long-range electric term is added to the phonons, so the splitting of longitudinal from transverse optical modes is missing at Γ and rough near it. Neutrons are strongly absorbed by natural In, and that absorption is left out.

## Optical properties of LiInAgAuI6 in polymorph S97

It is one ordered structure, in space group P1.

#### Set-up

The cell has 60 atoms, and these vectors in Å, which fix the axes x, y and z and all fractional coordinates: a₁ = (5.9900, -0.0017, -0.0003); a₂ = (-0.1607, 19.3251, 0.0349); a₃ = (-2.6922, -9.4605, 19.2761). The ground state is that of r²SCAN+rVV10 in VASP, at 600 eV on a 4×2×2 mesh, with 576 valence electrons.

```
       N       E                     dE             d eps       ncg     rms          rms(c)
DAV:   1    -0.147904563288E+04   -0.14790E+04   -0.15448E+01 15450   0.373E+01    0.141E+01
DAV:   2    -0.147851345316E+04    0.53218E+00   -0.80089E+00 16335   0.171E+01    0.828E+00
DAV:   3    -0.147792307383E+04    0.59038E+00   -0.85293E-01 16560   0.968E+00    0.457E+00
DAV:   4    -0.147770323746E+04    0.21984E+00   -0.89161E-01 16560   0.607E+00    0.200E+00
DAV:   5    -0.147771618188E+04   -0.12944E-01   -0.77646E-01 16200   0.363E+00    0.210E+00
DAV:   6    -0.147772176272E+04   -0.55808E-02   -0.13834E-01 16155   0.209E+00    0.204E+00
DAV:   7    -0.147771935491E+04    0.24078E-02   -0.13995E-02 16560   0.799E-01    0.179E+00
DAV:   8    -0.147771253360E+04    0.68213E-02   -0.29926E-02 16065   0.809E-01    0.749E-01
DAV:   9    -0.147771290356E+04   -0.36995E-03   -0.47536E-03 16560   0.441E-01    0.624E-01
DAV:  10    -0.147771304313E+04   -0.13958E-03   -0.22031E-03 14520   0.224E-01    0.484E-01
DAV:  11    -0.147771298040E+04    0.62731E-04   -0.51095E-04 14400   0.135E-01    0.276E-01
DAV:  12    -0.147771319349E+04   -0.21309E-03   -0.50902E-04 11565   0.159E-01    0.885E-02
DAV:  13    -0.147771331398E+04   -0.12049E-03   -0.10091E-03 13815   0.115E-01    0.186E-01
DAV:  14    -0.147771330425E+04    0.97350E-05   -0.67063E-05  8220   0.596E-02
   1 F= -.14777133E+04 E0= -.14777133E+04  d E =-.243089E-14
```

Its density was then held while many empty bands were found on other meshes. ε₂ is the sum of the squared dipoles of all the vertical transitions at each energy, broadened by Gaussians of 0.1 eV, since tetrahedra need too much memory in so large a cell. This treats electrons and holes as independent, so it has no excitons, no local fields and no transitions that need a phonon. These are the optical run's main settings.

```
ENCUT = 600
NBANDS = 889
ISMEAR = 0
SIGMA = 0.1
METAGGA = R2SCAN
LUSE_VDW = True
BPARAM = 11.95
CPARAM = 0.0093
ICHARG = 11
LOPTICS = True
OMEGAMAX = 120
NEDOS = 12001
CSHIFT = 1e-06
```

#### Convergence

Both meshes are moved off Γ by half a step, along each axis that has more than one point. A point that lies right on a light band's edge gives that edge too much weight. Here the edge isn't at Γ, so the mesh whose least direct gap is nearer the true one may overshoot, and the other fall short.

On the 3×1×1 mesh VASP's real part begins with the static tensor:

```
  frequency dependent      REAL DIELECTRIC FUNCTION (independent particle, no local field effects) density-density
     E(ev)        X           Y           Z
    0.000000    4.735126    4.606577    4.960684
```

On the 4×2×1 mesh VASP's real part begins with the static tensor:

```
  frequency dependent      REAL DIELECTRIC FUNCTION (independent particle, no local field effects) density-density
     E(ev)        X           Y           Z
    0.000000    4.761855    4.622803    4.963213
```

| Mesh | Distinct points | Bands | Complete to (eV) | Least direct gap (eV) | ε₁(0) along x | Along y | Along z | Mean |
| --- | --- | --- | --- | --- | --- | --- | --- | --- |
| 3×1×1 | 2 | 900 | 23.88 | 2.283 | 4.734 | 4.606 | 4.960 | 4.767 |
| 4×2×1 | 4 | 900 | 23.88 | 2.334 | 4.761 | 4.622 | 4.962 | 4.782 |

A run is complete up to its top band's lowest level, measured from the valence top. VASP rounds the number of bands up to suit its processors, so two meshes can have unlike numbers. The finer mesh is the one used from here on. As a check, the static limit was also summed directly from the dipoles at the mesh's points, as ε = 1 + (8π e²/V) Σ w r²/ΔE, where r² is the squared dipole as a mean over x, y and z, with e² = 14.400 eV Å, V = 2233.32 Å³ and w each point's weight with its spins. That gives 4.782, against 4.783 from VASP. Up to 21 eV, where both runs are complete, this sum is 4.728 on the coarser mesh and 4.743 on the finer. The table shows how this sum and the oscillator strengths build up with the transitions' energy.

| Up to (eV) | ε₁(0) so far | Electrons' worth of strength |
| --- | --- | --- |
| 3 | 1.106 | 1.29 |
| 4 | 1.531 | 10.01 |
| 5 | 2.098 | 28.81 |
| 6 | 2.760 | 61.01 |
| 7 | 3.260 | 95.30 |
| 8 | 3.706 | 135.89 |
| 9 | 4.050 | 175.76 |
| 10 | 4.257 | 205.86 |
| 12 | 4.490 | 250.45 |
| 14 | 4.601 | 280.27 |
| 16 | 4.668 | 304.69 |
| 18 | 4.707 | 322.59 |
| 20 | 4.733 | 337.86 |
| 22 | 4.752 | 351.11 |
| 24 | 4.765 | 362.24 |
| 26 | 4.772 | 369.45 |
| 28 | 4.775 | 372.52 |
| 30 | 4.776 | 374.12 |
| all | 4.782 | 395.18 |

A complete set of bands would give about the cell's 576 electrons, so 181 are missing, all in transitions above 23.88 eV. One electron's strength at the energy ΔE adds (4π e² ħ²/mV)/ΔE² = 0.62 eV²/ΔE² to the static permittivity. So the permittivity here is too low, by at most 181 × 0.62/23.88² = 0.20, and by less as far as those transitions lie higher.

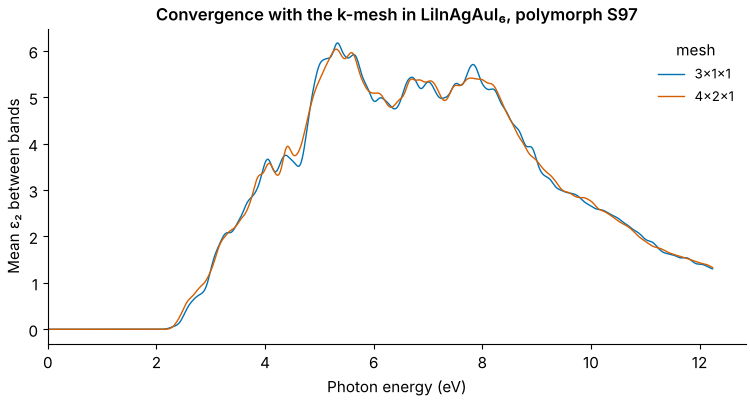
The mean ε₂ of transitions between bands on each k-mesh, as calculated, with no shift and no further smoothing.

#### The gap

The band edges were sought on the finer mesh and in a further run at the held density, at Γ and at the band edges' own points. These are VASP's levels in eV round the gap, where the edges and the least direct gap lie.

```
 k-point     2 :       0.5000    0.0000    0.5000
  band No.  band energies     occupation
    287       1.6822      2.00000
    288       1.8181      2.00000
    289       4.0759      0.00000
    290       4.1048      0.00000
 k-point     3 :       0.0000    0.0000    0.0000
  band No.  band energies     occupation
    287       1.5680      2.00000
    288       1.6265      2.00000
    289       3.8933      0.00000
    290       4.0616      0.00000
```

So r²SCAN+rVV10 has the valence top at (0.5, 0, 0.5) and the conduction bottom at Γ, and its gap is 3.8933 − 1.8181 = 2.075 eV. The least direct gap is 2.258 eV, at (0.5, 0, 0.5).

A semilocal functional tends to make gaps too narrow, so the levels were calculated again in the hybrid HSE06. A gap needs fewer k-points than a spectrum does. It was run at 500 eV on a 3×1×1 mesh, with the band edges' own points added at no weight where the mesh lacks them. r²SCAN was run first with the same settings and no rVV10, to give the starting orbitals and a gap to compare with.

```
 k-point     3 :       0.5000    0.0000    0.5000
  band No.  band energies     occupation
    287       1.6924      2.00000
    288       1.8275      2.00000
    289       4.0901      0.00000
    290       4.1187      0.00000
 k-point     1 :       0.0000    0.0000    0.0000
  band No.  band energies     occupation
    287       1.5788      2.00000
    288       1.6369      2.00000
    289       3.9194      0.00000
    290       4.0771      0.00000
```

Its gap is 3.9194 − 1.8275 = 2.092 eV, and its least direct gap among these few points 2.263 eV. The hybrid then took these settings and cycles.

```
ENCUT = 500
NBANDS = 330
GGA = PE
LHFCALC = True
HFSCREEN = 0.20787
PRECFOCK = Fast
```

```
       N       E                     dE             d eps       ncg     rms          rms(c)
DAV:   1    -0.149914553030E+03   -0.14991E+03   -0.78293E+00  3660   0.202E+01    0.103E+01
DAV:   2    -0.150086819930E+03   -0.17227E+00   -0.14249E+00  3480   0.360E+00    0.800E+00
DAV:   3    -0.150099283713E+03   -0.12464E-01   -0.18663E-01  3900   0.209E+00    0.638E+00
DAV:   4    -0.150096051358E+03    0.32324E-02   -0.37555E-02  3720   0.101E+00    0.467E+00
DAV:   5    -0.150094336968E+03    0.17144E-02   -0.91745E-03  2340   0.623E-01    0.332E+00
DAV:   6    -0.150093729020E+03    0.60795E-03   -0.54288E-03  1980   0.469E-01    0.253E+00
DAV:   7    -0.150093477636E+03    0.25138E-03   -0.13936E-03  1530   0.388E-01
   1 F= -.15009348E+03 E0= -.15009348E+03  d E =-.321715E-19
```

These are its levels at every point that was run.

```
 k-point     1 :       0.0000    0.0000    0.0000
  band No.  band energies     occupation
    287       1.1386      2.00000
    288       1.1966      2.00000
    289       4.0915      0.00000
    290       4.2916      0.00000
 k-point     2 :       0.3333    0.0000    0.0000
  band No.  band energies     occupation
    287       1.2598      2.00000
    288       1.3055      2.00000
    289       4.3439      0.00000
    290       4.3896      0.00000
 k-point     3 :       0.5000    0.0000    0.5000
  band No.  band energies     occupation
    287       1.2544      2.00000
    288       1.4094      1.99996
    289       4.2962      0.00000
    290       4.3244      0.00000
```

The valence top lies at (0.5, 0, 0.5) and the conduction bottom at Γ, so the gap is 4.0915 − 1.4094 = 2.682 eV. Among these points the least direct gap is 2.887 eV, at (0.5, 0, 0.5). At the same settings the hybrid thus changes the gap by +0.590 eV. Those settings, with no rVV10, a lower cutoff and fewer points, take the gap from r²SCAN+rVV10's 2.075 to 2.092 eV, which no error bar here covers. Against the gap of the spectrum's own bands, HSE06's lies 2.6821 − 2.0752 = 0.6069 eV higher. Moving all their empty levels up by that puts their least direct gap at 2.258 + 0.607 = 2.86 eV.

For an error bar both were run again on a 2×1×1 mesh. First r²SCAN, then HSE06:

```
 k-point     3 :       0.5000    0.0000    0.5000
  band No.  band energies     occupation
    287       1.6928      2.00000
    288       1.8278      2.00000
    289       4.0898      0.00000
    290       4.1187      0.00000
 k-point     1 :       0.0000    0.0000    0.0000
  band No.  band energies     occupation
    287       1.5792      2.00000
    288       1.6372      2.00000
    289       3.9193      0.00000
    290       4.0771      0.00000
```

```
 k-point     3 :       0.5000    0.0000    0.5000
  band No.  band energies     occupation
    287       1.2555      2.00000
    288       1.4110      2.00000
    289       4.2963      0.00000
    290       4.3247      0.00000
 k-point     1 :       0.0000    0.0000    0.0000
  band No.  band energies     occupation
    287       1.1391      2.00000
    288       1.1968      2.00000
    289       4.0919      0.00000
    290       4.2917      0.00000
```

Here the gaps are 3.9193 − 1.8278 = 2.091 eV and 4.0919 − 1.4110 = 2.681 eV, so the hybrid's change is +0.589 eV. HSE06's gaps on the two meshes differ by |2.6821 − 2.6809| = 0.0012 eV.

Heavy atoms' orbitals make up part of the band edges, so r²SCAN was also run with spinors and spin–orbit coupling, self-consistently on a 2×1×1 mesh with the band edges' own points added. These are the edges without the coupling, and then with it, where each level holds one electron.

```
 k-point     3 :       0.5000    0.0000    0.5000
  band No.  band energies     occupation
    287       1.6930      2.00000
    288       1.8281      2.00000
    289       4.0897      0.00000
    290       4.1187      0.00000
 k-point     1 :       0.0000    0.0000    0.0000
  band No.  band energies     occupation
    287       1.5796      2.00000
    288       1.6375      2.00000
    289       3.9193      0.00000
    290       4.0771      0.00000
```

```
 k-point     3 :       0.5000    0.0000    0.5000
  band No.  band energies     occupation
    573       1.8589      1.00000
    574       1.8589      1.00000
    575       1.9302      1.00000
    576       1.9302      1.00000
    577       4.1141      0.00000
    578       4.1141      0.00000
    579       4.1459      0.00000
    580       4.1459      0.00000
 k-point     1 :       0.0000    0.0000    0.0000
  band No.  band energies     occupation
    573       1.6941      1.00000
    574       1.6941      1.00000
    575       1.7682      1.00000
    576       1.7682      1.00000
    577       3.9408      0.00000
    578       3.9408      0.00000
    579       4.1028      0.00000
    580       4.1028      0.00000
```

The gap goes from 3.9193 − 1.8281 = 2.091 eV to 3.9408 − 1.9302 = 2.011 eV, a change of -0.081 eV. Added to HSE06's gap, that gives 2.60 eV. The spectrum below leaves the coupling out.

#### Which transitions are allowed

A transition's oscillator strength along an axis is f = ΔE |r|² / (ħ²/2m), with r the dipole between its two states, read from VASP's file WAVEDER. It is added up over degenerate levels, for one spin. ħ²/2m is 3.810 eV Å². Here and below, physical constants are CODATA's. V1 is the highest filled band and C1 the lowest empty one. Here a transition counts as allowed if f reaches 0.05 along some axis, as forbidden if it stays under 0.001, and as weak in between. These are the lowest at the points of the further run, among those from at most the 11 highest filled bands to at most the 7 lowest empty ones, with r²SCAN+rVV10's own energies.

At (0.375, 0.25, 0):

| ΔE (eV) | From | To | r² along x, y, z (Å²) | f along x | f along y | f along z | Kind |
| --- | --- | --- | --- | --- | --- | --- | --- |
| 2.334 | V1 (I p 57%, Ag d 22% and Au d 18%) | C1 (In s 50% and I p 40%) | 0.0151, 0.0228, 0.0061 | 0.0092 | 0.0140 | 0.0037 | weak |
| 2.376 | V1 (I p 57%, Ag d 22% and Au d 18%) | C2 (In s 50% and I p 40%) | 0.0000, 0.0105, 0.0020 | 0.0000 | 0.0066 | 0.0013 | weak |
| 2.384 | V2 (I p 59%, Ag d 21% and Au d 17%) | C1 (In s 50% and I p 40%) | 0.0196, 0.0054, 0.0259 | 0.0123 | 0.0034 | 0.0162 | weak |
| 2.425 | V3 (I p 55%, Ag d 22% and Au d 19%) | C1 (In s 50% and I p 40%) | 0.0072, 0.0104, 0.0214 | 0.0046 | 0.0066 | 0.0136 | weak |
| 2.426 | V2 (I p 59%, Ag d 21% and Au d 17%) | C2 (In s 50% and I p 40%) | 0.0189, 0.0125, 0.0188 | 0.0120 | 0.0080 | 0.0120 | weak |
| 2.467 | V3 (I p 55%, Ag d 22% and Au d 19%) | C2 (In s 50% and I p 40%) | 0.0162, 0.0055, 0.0216 | 0.0105 | 0.0035 | 0.0140 | weak |
| 2.469 | V1 (I p 57%, Ag d 22% and Au d 18%) | C3 (In s 50% and I p 42%) | 0.0062, 0.0025, 0.0204 | 0.0040 | 0.0016 | 0.0132 | weak |
| 2.506 | V1 (I p 57%, Ag d 22% and Au d 18%) | C4 (In s 50% and I p 41%) | 0.0027, 0.0048, 0.0022 | 0.0018 | 0.0031 | 0.0014 | weak |
| 2.519 | V2 (I p 59%, Ag d 21% and Au d 17%) | C3 (In s 50% and I p 42%) | 0.0021, 0.0093, 0.0165 | 0.0014 | 0.0061 | 0.0109 | weak |
| 2.535 | V4 (I p 58%, Ag d 21% and Au d 19%) | C1 (In s 50% and I p 40%) | 0.0243, 0.0296, 0.0006 | 0.0162 | 0.0197 | 0.0004 | weak |
| 2.556 | V2 (I p 59%, Ag d 21% and Au d 17%) | C4 (In s 50% and I p 41%) | 0.0064, 0.0014, 0.0128 | 0.0043 | 0.0010 | 0.0086 | weak |
| 2.560 | V3 (I p 55%, Ag d 22% and Au d 19%) | C3 (In s 50% and I p 42%) | 0.0266, 0.0164, 0.0037 | 0.0179 | 0.0110 | 0.0024 | weak |

At (0.5, 0, 0.5):

| ΔE (eV) | From | To | r² along x, y, z (Å²) | f along x | f along y | f along z | Kind |
| --- | --- | --- | --- | --- | --- | --- | --- |
| 2.258 | V1 (I p 55%, Ag d 21% and Au d 19%) | C1 (In s 51% and I p 40%) | 0.0312, 0.0523, 0.0131 | 0.0185 | 0.0310 | 0.0078 | weak |
| 2.287 | V1 (I p 55%, Ag d 21% and Au d 19%) | C2 (In s 50% and I p 40%) | 0.0004, 0.0153, 0.0050 | 0.0002 | 0.0092 | 0.0030 | weak |
| 2.394 | V2 (I p 59%, Ag d 24% and Au d 15%) | C1 (In s 51% and I p 40%) | 0.0087, 0.0065, 0.0177 | 0.0055 | 0.0041 | 0.0112 | weak |
| 2.403 | V3 (I p 60%, Ag d 23% and Au d 14%) | C1 (In s 51% and I p 40%) | 0.0013, 0.0002, 0.0145 | 0.0008 | 0.0001 | 0.0091 | weak |
| 2.409 | V1 (I p 55%, Ag d 21% and Au d 19%) | C3 (In s 49% and I p 42%) | 0.0065, 0.0049, 0.0000 | 0.0041 | 0.0031 | 0.0000 | weak |
| 2.423 | V2 (I p 59%, Ag d 24% and Au d 15%) | C2 (In s 50% and I p 40%) | 0.0184, 0.0111, 0.0293 | 0.0117 | 0.0071 | 0.0186 | weak |
| 2.432 | V3 (I p 60%, Ag d 23% and Au d 14%) | C2 (In s 50% and I p 40%) | 0.0001, 0.0181, 0.0005 | 0.0000 | 0.0115 | 0.0003 | weak |
| 2.451 | V1 (I p 55%, Ag d 21% and Au d 19%) | C4 (In s 51% and I p 41%) | 0.0050, 0.0070, 0.0294 | 0.0032 | 0.0045 | 0.0189 | weak |
| 2.478 | V4 (I p 57%, Au d 23% and Ag d 16%) | C1 (In s 51% and I p 40%) | 0.0229, 0.0004, 0.0104 | 0.0149 | 0.0003 | 0.0068 | weak |
| 2.507 | V4 (I p 57%, Au d 23% and Ag d 16%) | C2 (In s 50% and I p 40%) | 0.0010, 0.0012, 0.0006 | 0.0007 | 0.0008 | 0.0004 | forbidden |
| 2.514 | V5 (I p 59%, Ag d 19% and Au d 19%) | C1 (In s 51% and I p 40%) | 0.0112, 0.0143, 0.0085 | 0.0074 | 0.0095 | 0.0056 | weak |
| 2.543 | V1 (I p 55%, Ag d 21% and Au d 19%) | C5 (In s 48% and I p 42%) | 0.0020, 0.0043, 0.0550 | 0.0013 | 0.0029 | 0.0367 | weak |

At Γ:

| ΔE (eV) | From | To | r² along x, y, z (Å²) | f along x | f along y | f along z | Kind |
| --- | --- | --- | --- | --- | --- | --- | --- |
| 2.267 | V1 (I p 55%, Au d 23% and Ag d 18%) | C1 (In s 45%, I p 37% and I s 10%) | 0.0006, 0.0000, 0.0010 | 0.0003 | 0.0000 | 0.0006 | forbidden |
| 2.325 | V2 (I p 56%, Au d 24% and Ag d 16%) | C1 (In s 45%, I p 37% and I s 10%) | 0.0077, 0.0279, 0.0002 | 0.0047 | 0.0170 | 0.0001 | weak |
| 2.389 | V3 (I p 64%, Ag d 22% and Au d 12%) | C1 (In s 45%, I p 37% and I s 10%) | 0.2708, 0.3885, 0.0104 | 0.1698 | 0.2436 | 0.0065 | allowed |
| 2.435 | V1 (I p 55%, Au d 23% and Ag d 18%) | C2 (In s 50% and I p 41%) | 0.0495, 0.1368, 0.0141 | 0.0316 | 0.0874 | 0.0090 | allowed |
| 2.457 | V4 (I p 59%, Au d 20% and Ag d 17%) | C1 (In s 45%, I p 37% and I s 10%) | 0.2875, 0.0906, 0.0032 | 0.1854 | 0.0584 | 0.0020 | allowed |
| 2.466 | V5 (I p 52%, Au d 27% and Ag d 15%) | C1 (In s 45%, I p 37% and I s 10%) | 0.0173, 0.0547, 0.0053 | 0.0112 | 0.0354 | 0.0034 | weak |
| 2.494 | V2 (I p 56%, Au d 24% and Ag d 16%) | C2 (In s 50% and I p 41%) | 0.0121, 0.0046, 0.0034 | 0.0079 | 0.0030 | 0.0022 | weak |
| 2.496 | V6 (I p 58%, Au d 22% and Ag d 15%) | C1 (In s 45%, I p 37% and I s 10%) | 0.2579, 0.2097, 0.0097 | 0.1690 | 0.1374 | 0.0063 | allowed |
| 2.557 | V3 (I p 64%, Ag d 22% and Au d 12%) | C2 (In s 50% and I p 41%) | 0.0059, 0.0001, 0.0006 | 0.0040 | 0.0000 | 0.0004 | weak |
| 2.570 | V1 (I p 55%, Au d 23% and Ag d 18%) | C3 (In s 49% and I p 42%) | 0.0078, 0.0000, 0.0007 | 0.0053 | 0.0000 | 0.0005 | weak |
| 2.595 | V7 (I p 62%, Ag d 20% and Au d 15%) | C1 (In s 45%, I p 37% and I s 10%) | 0.1979, 0.0300, 0.0036 | 0.1348 | 0.0204 | 0.0025 | allowed |
| 2.625 | V4 (I p 59%, Au d 20% and Ag d 17%) | C2 (In s 50% and I p 41%) | 0.0021, 0.0008, 0.0140 | 0.0014 | 0.0006 | 0.0097 | weak |

The lowest transition, at (0.5, 0, 0.5), goes from I p 55%, Ag d 21% and Au d 19% to In s 51% and I p 40%. It is weak, with f = 0.031 along y. The lowest allowed one at the points listed lies 0.131 eV higher, at Γ.

#### The spectrum

These are rows of VASP's imaginary part, every 0.1 eV and then every 0.5, on the 4×2×1 mesh, from just under the gap, before any shift.

```
  frequency dependent IMAGINARY DIELECTRIC FUNCTION (independent particle, no local field effects) density-density
     E(ev)      X         Y         Z
    2.000000    0.000000    0.000000    0.000000
    2.100000    0.000070    0.000107    0.000037
    2.200000    0.004259    0.005975    0.002869
    2.300000    0.053949    0.064742    0.046953
    2.400000    0.209510    0.222373    0.200438
    2.500000    0.413895    0.567147    0.362218
    2.600000    0.596965    0.864884    0.470394
    2.700000    0.749553    0.948117    0.575319
    2.800000    1.107910    1.001179    0.631680
    2.900000    1.188845    1.056025    0.804193
    3.000000    1.317191    1.329198    1.132748
    3.100000    1.566366    1.688265    1.534523
    3.200000    1.622438    2.039776    2.056120
    3.300000    1.695903    2.361427    2.088729
    3.400000    1.643744    2.693834    2.138313
    3.500000    1.633627    2.705765    2.496310
    3.600000    1.964575    2.422312    2.920353
    3.700000    2.335652    2.281944    3.330372
    3.800000    2.841332    2.333326    3.956646
    3.900000    3.301488    2.669343    3.988244
    4.000000    3.825272    2.968350    3.612106
    4.100000    3.965916    2.893020    3.844896
    4.200000    3.622386    2.690228    3.735795
    4.300000    3.812730    2.632915    3.973507
    4.400000    4.385440    2.635489    4.749869
    4.500000    3.998328    2.555788    4.819765
    4.600000    3.934732    2.896409    4.507067
    4.700000    4.255793    3.582463    4.484398
    4.800000    4.845993    4.058028    5.031073
    4.900000    5.445859    4.338145    5.472376
    5.000000    5.762931    4.828942    5.519852
    5.100000    5.673463    5.228040    5.977344
    5.200000    5.517588    5.676222    6.369722
    5.300000    5.453625    5.645874    7.042328
    5.400000    5.454141    5.379188    6.913542
    5.500000    5.574312    5.575087    6.438822
    5.600000    5.871599    5.557363    6.423860
    5.700000    5.699446    5.287638    6.060583
    5.800000    5.244240    5.095500    5.699693
    5.900000    5.071215    4.566295    5.827016
    6.000000    5.318881    4.132568    5.831806
    6.100000    5.251094    4.109382    5.868886
    6.200000    4.955743    4.021210    5.815470
    6.300000    4.825050    4.018997    5.545396
    6.400000    4.761966    4.396521    5.377566
    6.500000    4.922788    4.687385    5.322644
    6.600000    5.092205    5.043693    5.463452
    6.700000    5.120431    5.408948    5.601551
    6.800000    5.325624    5.401435    5.400763
    6.900000    5.332076    5.235303    5.514729
    7.000000    5.269887    5.199316    5.520125
    7.100000    5.152047    5.245881    5.541403
    7.200000    4.964322    5.174691    5.240595
    7.300000    4.721728    5.090380    4.982698
    7.400000    4.897135    5.082595    5.232213
    7.500000    5.082361    5.088938    5.585753
    7.600000    5.169379    5.057923    5.553369
    7.700000    5.505622    5.130417    5.438161
    7.800000    5.494787    5.323574    5.431326
    7.900000    5.254809    5.762104    5.208003
    8.000000    5.230069    5.793798    5.149503
    8.100000    5.218610    5.540906    5.176152
    8.200000    5.165827    5.372935    5.222939
    8.300000    5.017236    4.945986    5.164141
    8.400000    4.821315    4.713453    4.850192
    8.500000    4.626517    4.675572    4.367963
    8.600000    4.388339    4.429137    4.131043
    8.700000    4.252002    4.160789    3.877803
    8.800000    4.089307    4.003621    3.635342
    8.900000    3.880819    3.858483    3.494622
    9.000000    3.818044    3.732717    3.362416
    9.100000    3.672836    3.552428    3.226911
    9.200000    3.473874    3.487120    3.147938
    9.300000    3.376715    3.372354    3.036743
    9.400000    3.169135    3.231771    2.903095
    9.500000    3.000888    3.147925    2.800453
    9.600000    2.984787    3.075579    2.769467
    9.700000    2.878820    3.045629    2.692018
    9.800000    2.825802    3.013248    2.675639
    9.900000    2.835460    2.951484    2.687637
   10.000000    2.800048    2.850299    2.643052
   10.100000    2.666914    2.727839    2.523308
   10.200000    2.611770    2.644147    2.420993
   10.300000    2.477108    2.629907    2.387699
   10.400000    2.350279    2.589851    2.336449
   10.500000    2.308671    2.417495    2.300953
   10.600000    2.247760    2.324647    2.237024
   10.700000    2.149217    2.265933    2.167486
   10.800000    2.075407    2.179044    2.022433
   10.900000    2.018107    2.058335    1.874686
   11.000000    1.928574    1.941158    1.810788
   11.100000    1.827528    1.837362    1.766450
   11.200000    1.817398    1.767288    1.715535
   11.300000    1.825640    1.765232    1.609574
   11.400000    1.694847    1.746151    1.571759
   11.500000    1.601826    1.702605    1.564766
   11.600000    1.575390    1.644550    1.538184
   11.700000    1.544659    1.598084    1.512759
   11.800000    1.490592    1.548669    1.503151
   11.900000    1.466533    1.490492    1.463127
   12.000000    1.433326    1.449452    1.421335
   12.100000    1.389265    1.444214    1.388229
   12.200000    1.341403    1.421597    1.310586
   12.500000    1.194384    1.244970    1.179584
   13.000000    1.107428    1.152367    1.065800
   13.500000    1.006522    1.003112    0.964521
   14.000000    0.895074    0.906586    0.902072
   14.500000    0.921832    0.953975    0.932308
   15.000000    0.769615    0.815667    0.770666
   15.500000    0.701778    0.746009    0.721567
   16.000000    0.653727    0.629259    0.635728
   16.500000    0.579575    0.573982    0.532844
   17.000000    0.505878    0.531543    0.477685
   17.500000    0.484558    0.498543    0.431334
   18.000000    0.416706    0.427359    0.394121
   18.500000    0.388523    0.396385    0.355991
   19.000000    0.387059    0.380181    0.340622
   19.500000    0.400108    0.393543    0.357615
   20.000000    0.376164    0.446006    0.384019
   20.500000    0.323089    0.336158    0.297213
   21.000000    0.278426    0.299019    0.265688
   21.500000    0.293915    0.294714    0.265770
   22.000000    0.283502    0.283441    0.263732
   22.500000    0.250464    0.262635    0.242462
   23.000000    0.228927    0.250832    0.225221
   23.500000    0.212747    0.225676    0.210095
```

Every transition under 30 eV was moved up by the 0.607 eV that brings the gap to HSE06's, with its dipole kept, and ε₁ was found again. That takes the mean static permittivity from 4.78 to 4.43, with principal values from 4.27 to 4.61.

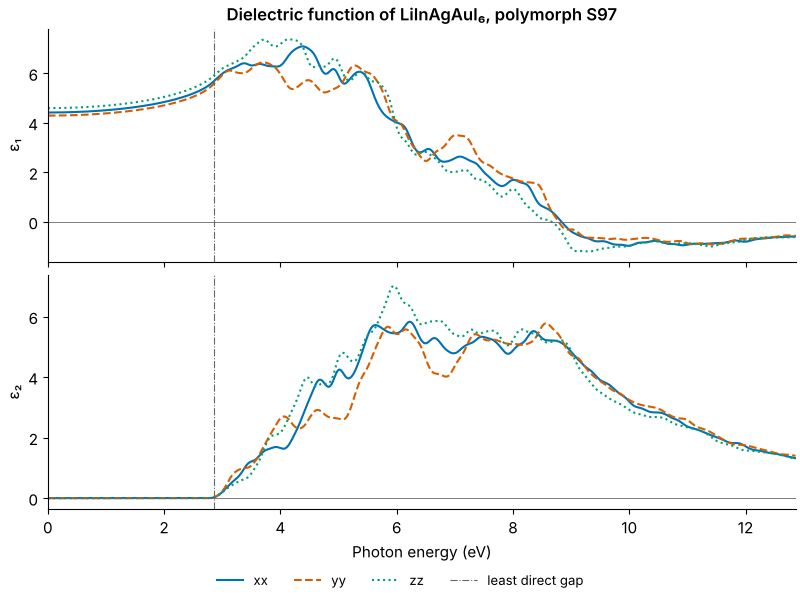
The real (top) and imaginary (bottom) diagonal parts of the dielectric tensor from independent transitions in r²SCAN+rVV10, moved up by 0.61 eV to HSE06's gap, smoothed by 0.05 eV.

The table gives the tensor that results, in the axes above, each value as a mean over 0.02 eV. The complex index is n + ik = √ε, the absorption coefficient is α = 4πk/λ, and the reflectance face on is |(√ε − 1)/(√ε + 1)|². In the table n, k and α are those of the mean of the tensor's diagonal, and R is the mean over its three principal polarisations.

| Energy (eV) | ε₁ xx | ε₁ yy | ε₁ zz | ε₁ xy | ε₁ xz | ε₁ yz | ε₂ xx | ε₂ yy | ε₂ zz | ε₂ xy | ε₂ xz | ε₂ yz | n | k | α (1/µm) | R (%) |
| --- | --- | --- | --- | --- | --- | --- | --- | --- | --- | --- | --- | --- | --- | --- | --- | --- |
| 0.0 | 4.41 | 4.29 | 4.59 | 0.02 | 0.04 | 0.07 | 0.00 | 0.00 | 0.00 | 0.00 | 0.00 | 0.00 | 2.105 | 0.000 | 0.00 | 12.7 |
| 0.5 | 4.44 | 4.31 | 4.62 | 0.02 | 0.04 | 0.07 | 0.00 | 0.00 | 0.00 | 0.00 | 0.00 | 0.00 | 2.111 | 0.000 | 0.00 | 12.7 |
| 1.0 | 4.51 | 4.38 | 4.69 | 0.02 | 0.04 | 0.07 | 0.00 | 0.00 | 0.00 | 0.00 | 0.00 | 0.00 | 2.127 | 0.000 | 0.00 | 13.0 |
| 1.5 | 4.63 | 4.50 | 4.82 | 0.02 | 0.04 | 0.08 | 0.00 | 0.00 | 0.00 | 0.00 | 0.00 | 0.00 | 2.157 | 0.000 | 0.00 | 13.4 |
| 1.9 | 4.79 | 4.65 | 4.99 | 0.02 | 0.05 | 0.09 | 0.00 | 0.00 | 0.00 | 0.00 | 0.00 | 0.00 | 2.193 | 0.000 | 0.00 | 14.0 |
| 2.0 | 4.84 | 4.70 | 5.04 | 0.02 | 0.05 | 0.09 | 0.00 | 0.00 | 0.00 | 0.00 | 0.00 | 0.00 | 2.205 | 0.000 | 0.00 | 14.1 |
| 2.1 | 4.89 | 4.76 | 5.10 | 0.02 | 0.05 | 0.09 | 0.00 | 0.00 | 0.00 | 0.00 | 0.00 | 0.00 | 2.217 | 0.000 | 0.00 | 14.3 |
| 2.2 | 4.95 | 4.82 | 5.17 | 0.03 | 0.05 | 0.10 | 0.00 | 0.00 | 0.00 | 0.00 | 0.00 | 0.00 | 2.231 | 0.000 | 0.00 | 14.5 |
| 2.3 | 5.02 | 4.88 | 5.24 | 0.03 | 0.05 | 0.10 | 0.00 | 0.00 | 0.00 | 0.00 | 0.00 | 0.00 | 2.247 | 0.000 | 0.00 | 14.7 |
| 2.4 | 5.10 | 4.96 | 5.32 | 0.03 | 0.06 | 0.10 | 0.00 | 0.00 | 0.00 | 0.00 | 0.00 | 0.00 | 2.264 | 0.000 | 0.00 | 15.0 |
| 2.5 | 5.18 | 5.05 | 5.41 | 0.03 | 0.06 | 0.11 | 0.00 | 0.00 | 0.00 | 0.00 | 0.00 | 0.00 | 2.283 | 0.000 | 0.00 | 15.3 |
| 2.6 | 5.28 | 5.15 | 5.51 | 0.03 | 0.07 | 0.11 | 0.00 | 0.00 | 0.00 | 0.00 | 0.00 | 0.00 | 2.305 | 0.000 | 0.00 | 15.6 |
| 2.7 | 5.40 | 5.28 | 5.63 | 0.03 | 0.07 | 0.12 | 0.00 | 0.00 | 0.00 | 0.00 | 0.00 | 0.00 | 2.332 | 0.000 | 0.00 | 16.0 |
| 2.8 | 5.56 | 5.44 | 5.79 | 0.03 | 0.08 | 0.13 | 0.00 | 0.00 | 0.00 | 0.00 | 0.00 | 0.00 | 2.366 | 0.000 | 0.00 | 16.5 |
| 2.9 | 5.77 | 5.67 | 6.00 | 0.04 | 0.10 | 0.16 | 0.05 | 0.06 | 0.04 | -0.02 | 0.00 | 0.00 | 2.412 | 0.010 | 0.30 | 17.1 |
| 3.0 | 5.99 | 5.93 | 6.20 | 0.08 | 0.11 | 0.19 | 0.19 | 0.21 | 0.19 | -0.02 | 0.03 | 0.04 | 2.458 | 0.040 | 1.21 | 17.8 |
| 3.1 | 6.14 | 6.14 | 6.32 | 0.10 | 0.11 | 0.18 | 0.40 | 0.53 | 0.35 | 0.02 | 0.05 | 0.10 | 2.491 | 0.086 | 2.69 | 18.3 |
| 3.2 | 6.22 | 6.06 | 6.42 | 0.09 | 0.09 | 0.12 | 0.58 | 0.85 | 0.46 | 0.06 | 0.10 | 0.13 | 2.500 | 0.127 | 4.11 | 18.5 |
| 3.3 | 6.35 | 6.01 | 6.54 | 0.07 | -0.01 | 0.07 | 0.73 | 0.96 | 0.58 | 0.09 | 0.09 | 0.11 | 2.514 | 0.150 | 5.02 | 18.7 |
| 3.4 | 6.44 | 5.99 | 6.69 | 0.02 | -0.02 | 0.04 | 1.07 | 1.00 | 0.62 | 0.11 | -0.03 | 0.06 | 2.531 | 0.177 | 6.11 | 19.0 |
| 3.5 | 6.28 | 6.19 | 7.00 | -0.02 | 0.09 | 0.04 | 1.22 | 1.04 | 0.79 | 0.06 | -0.09 | 0.02 | 2.555 | 0.199 | 7.07 | 19.4 |
| 3.6 | 6.38 | 6.38 | 7.19 | 0.00 | 0.20 | 0.04 | 1.29 | 1.31 | 1.11 | 0.03 | -0.04 | -0.03 | 2.590 | 0.239 | 8.71 | 20.0 |
| 3.7 | 6.36 | 6.46 | 7.41 | 0.02 | 0.23 | 0.10 | 1.55 | 1.66 | 1.50 | 0.07 | 0.05 | -0.12 | 2.614 | 0.300 | 11.27 | 20.5 |
| 3.8 | 6.28 | 6.40 | 7.24 | -0.05 | 0.26 | 0.26 | 1.62 | 2.02 | 2.02 | 0.06 | 0.11 | -0.16 | 2.602 | 0.363 | 13.96 | 20.6 |
| 3.9 | 6.28 | 6.27 | 7.05 | -0.06 | 0.22 | 0.46 | 1.70 | 2.34 | 2.09 | -0.01 | 0.28 | 0.00 | 2.586 | 0.395 | 15.62 | 20.5 |
| 4.0 | 6.27 | 5.98 | 7.16 | 0.00 | 0.04 | 0.38 | 1.66 | 2.67 | 2.13 | -0.04 | 0.30 | 0.27 | 2.578 | 0.417 | 16.92 | 20.6 |
| 4.1 | 6.57 | 5.55 | 7.39 | -0.01 | -0.07 | 0.16 | 1.62 | 2.72 | 2.47 | -0.05 | 0.22 | 0.29 | 2.588 | 0.438 | 18.22 | 20.8 |
| 4.2 | 6.89 | 5.31 | 7.36 | 0.07 | -0.07 | 0.12 | 1.94 | 2.44 | 2.90 | -0.13 | 0.02 | 0.13 | 2.596 | 0.468 | 19.91 | 21.0 |
| 4.3 | 7.04 | 5.45 | 7.33 | 0.19 | 0.24 | 0.28 | 2.32 | 2.29 | 3.31 | -0.08 | 0.01 | 0.10 | 2.619 | 0.504 | 21.95 | 21.4 |
| 4.4 | 7.11 | 5.66 | 7.07 | 0.22 | 0.25 | 0.35 | 2.80 | 2.33 | 3.91 | 0.02 | 0.37 | 0.31 | 2.635 | 0.572 | 25.52 | 22.0 |
| 4.5 | 6.97 | 5.75 | 6.28 | 0.28 | -0.09 | 0.11 | 3.28 | 2.65 | 4.02 | 0.05 | 0.46 | 0.42 | 2.597 | 0.639 | 29.14 | 22.2 |
| 4.6 | 6.75 | 5.54 | 6.27 | 0.32 | -0.22 | 0.05 | 3.76 | 2.93 | 3.60 | 0.32 | 0.24 | 0.24 | 2.575 | 0.666 | 31.04 | 22.1 |
| 4.7 | 6.12 | 5.24 | 6.31 | -0.04 | -0.14 | 0.18 | 3.98 | 2.89 | 3.83 | 0.39 | 0.10 | 0.22 | 2.527 | 0.706 | 33.62 | 21.8 |
| 4.8 | 5.92 | 5.23 | 6.25 | -0.06 | -0.01 | 0.25 | 3.64 | 2.69 | 3.73 | 0.12 | 0.14 | 0.39 | 2.500 | 0.671 | 32.66 | 21.2 |
| 4.9 | 6.27 | 5.35 | 6.64 | 0.13 | -0.06 | 0.05 | 3.77 | 2.65 | 3.93 | 0.18 | 0.32 | 0.57 | 2.557 | 0.675 | 33.50 | 21.9 |
| 5.0 | 5.90 | 5.44 | 6.50 | 0.08 | -0.29 | -0.20 | 4.38 | 2.64 | 4.73 | 0.39 | 0.31 | 0.43 | 2.556 | 0.766 | 38.82 | 22.7 |
| 5.1 | 5.48 | 5.73 | 5.82 | -0.17 | -0.36 | -0.11 | 4.02 | 2.56 | 4.83 | 0.45 | 0.10 | 0.22 | 2.502 | 0.760 | 39.29 | 22.2 |
| 5.2 | 5.79 | 6.23 | 5.65 | -0.37 | -0.26 | 0.01 | 3.93 | 2.88 | 4.54 | 0.29 | 0.05 | 0.31 | 2.539 | 0.745 | 39.28 | 22.5 |
| 5.3 | 6.05 | 6.35 | 5.94 | -0.36 | -0.34 | -0.10 | 4.24 | 3.54 | 4.49 | 0.07 | 0.06 | 0.43 | 2.595 | 0.788 | 42.35 | 23.5 |
| 5.4 | 6.06 | 6.14 | 6.13 | -0.23 | -0.38 | -0.31 | 4.79 | 4.02 | 4.98 | 0.00 | -0.12 | 0.36 | 2.623 | 0.876 | 47.94 | 24.5 |
| 5.5 | 5.81 | 6.03 | 5.81 | -0.23 | -0.28 | -0.30 | 5.39 | 4.29 | 5.44 | 0.04 | -0.22 | 0.14 | 2.611 | 0.965 | 53.81 | 25.3 |
| 5.6 | 5.13 | 5.92 | 5.64 | -0.25 | -0.16 | -0.14 | 5.76 | 4.80 | 5.49 | -0.01 | -0.26 | 0.11 | 2.577 | 1.037 | 58.88 | 25.7 |
| 5.7 | 4.60 | 5.55 | 5.63 | -0.26 | -0.14 | -0.11 | 5.68 | 5.23 | 5.92 | -0.07 | -0.24 | 0.20 | 2.545 | 1.103 | 63.70 | 26.2 |
| 5.8 | 4.28 | 5.05 | 5.36 | -0.19 | -0.08 | -0.20 | 5.54 | 5.67 | 6.34 | -0.23 | -0.40 | 0.27 | 2.503 | 1.169 | 68.71 | 26.6 |
| 5.9 | 4.13 | 4.28 | 4.83 | 0.06 | 0.17 | -0.31 | 5.45 | 5.64 | 7.01 | -0.20 | -0.41 | 0.15 | 2.438 | 1.237 | 73.98 | 26.9 |
| 6.0 | 4.00 | 4.07 | 3.72 | 0.08 | 0.39 | -0.20 | 5.44 | 5.36 | 6.99 | 0.05 | -0.29 | 0.13 | 2.349 | 1.262 | 76.74 | 26.6 |
| 6.1 | 3.96 | 3.91 | 3.35 | -0.11 | 0.52 | -0.38 | 5.54 | 5.55 | 6.46 | 0.11 | 0.03 | 0.17 | 2.311 | 1.265 | 78.23 | 26.5 |
| 6.2 | 3.60 | 3.34 | 3.14 | -0.23 | 0.36 | -0.37 | 5.88 | 5.59 | 6.42 | -0.04 | 0.37 | -0.12 | 2.259 | 1.320 | 82.92 | 26.9 |
| 6.3 | 2.96 | 2.99 | 2.67 | -0.09 | -0.03 | -0.18 | 5.73 | 5.31 | 6.11 | -0.18 | 0.42 | -0.15 | 2.153 | 1.328 | 84.77 | 26.4 |
| 6.4 | 2.75 | 2.65 | 2.78 | 0.07 | -0.18 | -0.08 | 5.27 | 5.12 | 5.69 | -0.13 | 0.21 | -0.12 | 2.090 | 1.282 | 83.14 | 25.3 |
| 6.5 | 2.93 | 2.39 | 2.86 | 0.09 | -0.16 | -0.02 | 5.06 | 4.60 | 5.80 | 0.04 | 0.09 | -0.01 | 2.069 | 1.246 | 82.08 | 24.5 |
| 6.6 | 2.93 | 2.63 | 2.65 | 0.01 | -0.14 | -0.12 | 5.29 | 4.14 | 5.84 | 0.05 | 0.04 | 0.03 | 2.064 | 1.233 | 82.51 | 24.2 |
| 6.7 | 2.55 | 2.89 | 2.51 | 0.00 | -0.15 | -0.11 | 5.28 | 4.12 | 5.87 | 0.16 | 0.01 | -0.06 | 2.048 | 1.242 | 84.36 | 24.3 |
| 6.8 | 2.40 | 2.97 | 2.18 | -0.18 | -0.16 | -0.03 | 4.99 | 4.04 | 5.84 | 0.16 | -0.11 | -0.05 | 2.010 | 1.233 | 84.98 | 24.0 |
| 6.9 | 2.45 | 3.31 | 1.98 | -0.23 | 0.04 | -0.01 | 4.83 | 4.00 | 5.56 | 0.07 | -0.14 | 0.03 | 2.003 | 1.197 | 83.71 | 23.6 |
| 7.0 | 2.57 | 3.54 | 2.02 | -0.25 | 0.05 | -0.08 | 4.76 | 4.38 | 5.39 | 0.02 | 0.03 | 0.05 | 2.033 | 1.192 | 84.56 | 23.7 |
| 7.1 | 2.66 | 3.46 | 2.03 | -0.33 | -0.06 | -0.09 | 4.92 | 4.66 | 5.32 | -0.04 | 0.02 | 0.02 | 2.046 | 1.214 | 87.35 | 24.1 |
| 7.2 | 2.54 | 3.47 | 2.16 | -0.33 | -0.10 | -0.08 | 5.08 | 5.00 | 5.43 | -0.26 | -0.06 | -0.02 | 2.069 | 1.249 | 91.14 | 24.8 |
| 7.3 | 2.42 | 3.07 | 1.81 | -0.11 | -0.03 | -0.01 | 5.12 | 5.43 | 5.63 | -0.36 | -0.18 | 0.00 | 2.044 | 1.319 | 97.63 | 25.8 |
| 7.4 | 2.32 | 2.58 | 1.70 | 0.01 | 0.12 | -0.06 | 5.31 | 5.40 | 5.40 | -0.25 | -0.18 | 0.10 | 2.001 | 1.342 | 100.67 | 26.0 |
| 7.5 | 1.98 | 2.35 | 1.66 | -0.01 | 0.24 | -0.16 | 5.33 | 5.23 | 5.50 | -0.17 | -0.07 | -0.01 | 1.964 | 1.363 | 103.63 | 26.3 |
| 7.6 | 1.80 | 2.29 | 1.49 | -0.06 | 0.22 | -0.02 | 5.28 | 5.21 | 5.52 | -0.19 | 0.12 | -0.09 | 1.938 | 1.377 | 106.09 | 26.4 |
| 7.7 | 1.55 | 2.08 | 1.22 | -0.02 | 0.09 | 0.03 | 5.18 | 5.25 | 5.54 | -0.31 | 0.18 | 0.02 | 1.895 | 1.405 | 109.63 | 26.8 |
| 7.8 | 1.41 | 1.92 | 0.96 | 0.19 | 0.01 | -0.02 | 4.96 | 5.15 | 5.26 | -0.30 | 0.17 | 0.03 | 1.837 | 1.395 | 110.27 | 26.5 |
| 7.9 | 1.53 | 1.83 | 1.15 | 0.24 | -0.02 | 0.05 | 4.72 | 5.10 | 4.98 | -0.10 | 0.11 | 0.04 | 1.825 | 1.352 | 108.28 | 25.6 |
| 8.0 | 1.74 | 1.76 | 1.38 | 0.11 | -0.02 | 0.03 | 4.87 | 5.09 | 5.21 | -0.01 | 0.11 | 0.18 | 1.863 | 1.357 | 110.06 | 25.8 |
| 8.1 | 1.60 | 1.64 | 1.14 | 0.05 | -0.05 | -0.13 | 5.08 | 5.09 | 5.58 | -0.12 | 0.10 | 0.21 | 1.859 | 1.412 | 115.95 | 26.9 |
| 8.2 | 1.56 | 1.62 | 0.72 | 0.18 | -0.04 | -0.22 | 5.15 | 5.05 | 5.56 | -0.16 | 0.09 | 0.10 | 1.832 | 1.434 | 119.20 | 27.4 |
| 8.3 | 1.37 | 1.57 | 0.54 | 0.26 | -0.10 | -0.17 | 5.50 | 5.14 | 5.45 | -0.02 | 0.08 | 0.00 | 1.823 | 1.471 | 123.72 | 28.2 |
| 8.4 | 0.83 | 1.59 | 0.30 | 0.15 | -0.08 | -0.12 | 5.52 | 5.29 | 5.43 | 0.12 | 0.02 | 0.04 | 1.788 | 1.514 | 128.89 | 29.1 |
| 8.5 | 0.61 | 1.33 | 0.09 | 0.05 | -0.07 | -0.22 | 5.26 | 5.72 | 5.21 | 0.05 | 0.03 | 0.06 | 1.748 | 1.543 | 132.94 | 29.8 |
| 8.6 | 0.53 | 0.68 | 0.09 | 0.06 | -0.06 | -0.28 | 5.21 | 5.80 | 5.13 | 0.04 | -0.01 | -0.05 | 1.708 | 1.575 | 137.32 | 30.5 |
| 8.7 | 0.35 | 0.29 | -0.05 | 0.01 | -0.02 | -0.21 | 5.21 | 5.55 | 5.18 | 0.03 | 0.01 | -0.20 | 1.660 | 1.600 | 141.07 | 31.1 |
| 8.8 | 0.09 | -0.06 | -0.28 | 0.04 | -0.01 | -0.04 | 5.18 | 5.40 | 5.23 | -0.06 | 0.04 | -0.21 | 1.611 | 1.636 | 145.92 | 32.1 |
| 8.9 | -0.17 | -0.35 | -0.67 | 0.14 | -0.05 | 0.02 | 5.05 | 4.99 | 5.18 | 0.00 | 0.09 | -0.12 | 1.532 | 1.657 | 149.45 | 33.1 |
| 9.0 | -0.40 | -0.29 | -1.10 | 0.11 | -0.10 | 0.02 | 4.83 | 4.70 | 4.88 | 0.10 | 0.03 | -0.06 | 1.457 | 1.649 | 150.42 | 33.5 |
| 9.1 | -0.52 | -0.38 | -1.21 | 0.02 | -0.08 | 0.00 | 4.62 | 4.68 | 4.39 | 0.14 | 0.01 | -0.03 | 1.399 | 1.631 | 150.45 | 33.7 |
| 9.2 | -0.62 | -0.62 | -1.18 | -0.06 | -0.09 | -0.01 | 4.41 | 4.47 | 4.14 | 0.11 | -0.02 | -0.01 | 1.343 | 1.616 | 150.65 | 33.8 |
| 9.3 | -0.66 | -0.65 | -1.21 | -0.11 | -0.01 | -0.05 | 4.27 | 4.17 | 3.90 | 0.02 | -0.03 | 0.00 | 1.296 | 1.588 | 149.65 | 33.6 |
| 9.4 | -0.80 | -0.65 | -1.18 | -0.07 | -0.02 | -0.06 | 4.10 | 4.01 | 3.65 | -0.07 | 0.07 | -0.04 | 1.254 | 1.565 | 149.08 | 33.5 |
| 9.5 | -0.78 | -0.65 | -1.09 | 0.00 | -0.12 | -0.05 | 3.88 | 3.86 | 3.49 | -0.09 | 0.05 | -0.04 | 1.224 | 1.530 | 147.34 | 32.9 |
| 9.6 | -0.80 | -0.70 | -1.08 | 0.04 | -0.11 | -0.04 | 3.82 | 3.74 | 3.37 | -0.04 | -0.04 | -0.07 | 1.201 | 1.517 | 147.59 | 32.9 |
| 9.7 | -0.90 | -0.70 | -1.03 | 0.03 | -0.07 | -0.01 | 3.69 | 3.57 | 3.24 | -0.04 | -0.03 | -0.05 | 1.168 | 1.497 | 147.20 | 32.8 |
| 9.8 | -0.93 | -0.67 | -1.00 | 0.06 | -0.08 | 0.00 | 3.49 | 3.50 | 3.15 | -0.05 | -0.04 | -0.04 | 1.145 | 1.476 | 146.60 | 32.5 |
| 9.9 | -0.93 | -0.74 | -1.01 | 0.09 | -0.04 | 0.01 | 3.38 | 3.39 | 3.05 | -0.02 | -0.06 | -0.01 | 1.118 | 1.463 | 146.84 | 32.6 |
| 10.0 | -1.00 | -0.72 | -0.98 | 0.11 | -0.03 | -0.03 | 3.20 | 3.24 | 2.91 | 0.04 | -0.03 | 0.01 | 1.082 | 1.439 | 145.87 | 32.5 |
| 10.1 | -0.88 | -0.69 | -0.90 | 0.06 | -0.05 | -0.06 | 3.01 | 3.15 | 2.80 | 0.09 | -0.02 | -0.02 | 1.066 | 1.401 | 143.37 | 31.7 |
| 10.2 | -0.83 | -0.66 | -0.86 | 0.00 | -0.08 | -0.04 | 2.99 | 3.08 | 2.77 | 0.06 | -0.04 | -0.06 | 1.064 | 1.385 | 143.14 | 31.2 |
| 10.3 | -0.84 | -0.65 | -0.83 | 0.03 | -0.06 | 0.01 | 2.88 | 3.04 | 2.70 | 0.03 | -0.10 | -0.04 | 1.050 | 1.369 | 142.96 | 31.0 |
| 10.4 | -0.77 | -0.68 | -0.78 | 0.02 | -0.01 | -0.04 | 2.83 | 3.02 | 2.67 | 0.09 | -0.09 | -0.01 | 1.047 | 1.356 | 142.92 | 30.6 |
| 10.5 | -0.78 | -0.74 | -0.80 | -0.07 | 0.01 | -0.03 | 2.84 | 2.96 | 2.69 | 0.06 | -0.07 | -0.07 | 1.039 | 1.362 | 144.91 | 30.9 |
| 10.6 | -0.85 | -0.81 | -0.86 | -0.05 | 0.02 | 0.02 | 2.80 | 2.86 | 2.64 | 0.00 | -0.05 | -0.06 | 1.014 | 1.366 | 146.71 | 31.5 |
| 10.7 | -0.91 | -0.81 | -0.92 | -0.04 | 0.01 | 0.04 | 2.68 | 2.73 | 2.54 | -0.01 | -0.04 | -0.03 | 0.978 | 1.356 | 147.01 | 32.0 |
| 10.8 | -0.90 | -0.79 | -0.88 | -0.02 | 0.02 | 0.02 | 2.61 | 2.65 | 2.43 | -0.04 | -0.03 | 0.00 | 0.961 | 1.334 | 145.98 | 31.7 |
| 10.9 | -0.97 | -0.77 | -0.87 | 0.02 | 0.00 | 0.00 | 2.50 | 2.63 | 2.39 | -0.04 | -0.02 | -0.01 | 0.945 | 1.327 | 146.65 | 31.9 |
| 11.0 | -0.92 | -0.88 | -0.87 | 0.05 | 0.00 | 0.03 | 2.36 | 2.60 | 2.33 | -0.01 | -0.04 | -0.01 | 0.921 | 1.319 | 147.03 | 32.2 |
| 11.1 | -0.89 | -0.93 | -0.88 | 0.04 | 0.02 | 0.02 | 2.30 | 2.42 | 2.30 | 0.04 | -0.03 | 0.05 | 0.898 | 1.305 | 146.81 | 32.3 |
| 11.2 | -0.89 | -0.87 | -0.92 | -0.01 | 0.01 | -0.05 | 2.25 | 2.32 | 2.24 | 0.05 | -0.01 | 0.04 | 0.880 | 1.292 | 146.61 | 32.4 |
| 11.3 | -0.90 | -0.88 | -0.96 | -0.02 | -0.01 | -0.06 | 2.16 | 2.28 | 2.17 | 0.02 | -0.02 | -0.02 | 0.858 | 1.285 | 147.14 | 32.8 |
| 11.4 | -0.87 | -0.91 | -1.02 | -0.01 | 0.01 | -0.01 | 2.08 | 2.18 | 2.03 | 0.01 | -0.04 | -0.04 | 0.826 | 1.271 | 146.90 | 33.3 |
| 11.5 | -0.87 | -0.91 | -0.96 | -0.03 | 0.03 | 0.00 | 2.02 | 2.06 | 1.88 | 0.00 | -0.03 | -0.01 | 0.798 | 1.245 | 145.12 | 33.3 |
| 11.6 | -0.86 | -0.88 | -0.89 | -0.02 | 0.03 | -0.02 | 1.94 | 1.95 | 1.82 | -0.01 | -0.01 | 0.00 | 0.780 | 1.219 | 143.34 | 33.0 |
| 11.7 | -0.82 | -0.84 | -0.85 | -0.01 | 0.02 | -0.01 | 1.84 | 1.85 | 1.77 | -0.01 | 0.01 | -0.02 | 0.763 | 1.192 | 141.33 | 32.6 |
| 11.8 | -0.75 | -0.75 | -0.84 | 0.00 | -0.01 | 0.00 | 1.81 | 1.77 | 1.72 | -0.01 | 0.01 | -0.02 | 0.759 | 1.165 | 139.31 | 31.8 |
| 11.9 | -0.78 | -0.69 | -0.81 | 0.00 | -0.01 | 0.01 | 1.82 | 1.76 | 1.62 | 0.01 | -0.02 | -0.01 | 0.753 | 1.152 | 138.91 | 31.6 |
| 12.0 | -0.82 | -0.68 | -0.72 | -0.01 | 0.02 | 0.01 | 1.71 | 1.75 | 1.57 | 0.00 | -0.03 | 0.01 | 0.738 | 1.135 | 137.99 | 31.5 |
| 12.1 | -0.76 | -0.68 | -0.68 | -0.01 | 0.03 | 0.00 | 1.61 | 1.70 | 1.57 | -0.01 | 0.00 | 0.01 | 0.730 | 1.114 | 136.58 | 31.0 |
| 12.2 | -0.69 | -0.67 | -0.67 | 0.00 | 0.01 | 0.00 | 1.57 | 1.65 | 1.54 | -0.03 | 0.01 | 0.01 | 0.724 | 1.096 | 135.57 | 30.6 |
| 12.3 | -0.69 | -0.65 | -0.64 | 0.02 | 0.00 | 0.00 | 1.55 | 1.60 | 1.51 | -0.02 | 0.00 | 0.03 | 0.718 | 1.083 | 134.99 | 30.4 |
| 12.4 | -0.65 | -0.64 | -0.63 | 0.02 | 0.00 | -0.02 | 1.49 | 1.55 | 1.50 | 0.01 | -0.02 | 0.02 | 0.709 | 1.069 | 134.40 | 30.2 |
| 12.5 | -0.62 | -0.62 | -0.64 | 0.01 | 0.03 | -0.02 | 1.47 | 1.50 | 1.47 | 0.01 | -0.01 | 0.02 | 0.700 | 1.057 | 133.91 | 30.1 |
| 12.6 | -0.62 | -0.58 | -0.63 | 0.01 | 0.02 | -0.04 | 1.44 | 1.45 | 1.42 | 0.00 | 0.03 | 0.02 | 0.689 | 1.042 | 133.01 | 30.0 |
| 12.7 | -0.61 | -0.54 | -0.63 | 0.01 | -0.01 | -0.06 | 1.39 | 1.44 | 1.39 | 0.01 | 0.02 | -0.01 | 0.683 | 1.030 | 132.55 | 29.8 |
| 12.8 | -0.60 | -0.56 | -0.63 | 0.00 | -0.02 | -0.04 | 1.34 | 1.42 | 1.32 | 0.02 | 0.00 | -0.03 | 0.667 | 1.021 | 132.43 | 30.2 |
| 13.0 | -0.53 | -0.54 | -0.57 | 0.00 | 0.00 | -0.01 | 1.22 | 1.29 | 1.23 | -0.01 | -0.02 | -0.02 | 0.639 | 0.977 | 128.67 | 29.8 |
| 13.5 | -0.39 | -0.37 | -0.42 | 0.01 | 0.01 | -0.02 | 1.11 | 1.16 | 1.10 | 0.01 | 0.01 | -0.01 | 0.632 | 0.890 | 121.77 | 26.9 |
| 14.0 | -0.31 | -0.32 | -0.32 | 0.02 | 0.00 | 0.01 | 1.02 | 1.04 | 0.99 | 0.02 | 0.00 | 0.00 | 0.611 | 0.832 | 118.06 | 25.7 |
| 14.5 | -0.23 | -0.20 | -0.21 | -0.01 | 0.00 | -0.02 | 0.92 | 0.89 | 0.92 | 0.02 | 0.00 | 0.00 | 0.600 | 0.758 | 111.40 | 23.4 |
| 15.0 | -0.13 | -0.08 | -0.16 | -0.01 | 0.01 | -0.01 | 0.92 | 0.92 | 0.95 | -0.01 | 0.00 | 0.00 | 0.639 | 0.728 | 110.67 | 20.6 |
| 15.5 | -0.14 | -0.10 | -0.15 | 0.00 | -0.01 | 0.00 | 0.78 | 0.82 | 0.77 | 0.00 | 0.00 | -0.01 | 0.578 | 0.683 | 107.27 | 21.8 |
| 16.0 | -0.08 | -0.09 | -0.09 | 0.02 | -0.01 | 0.01 | 0.72 | 0.76 | 0.72 | 0.00 | 0.01 | -0.01 | 0.571 | 0.643 | 104.30 | 20.8 |
| 16.5 | -0.03 | -0.05 | -0.10 | -0.01 | -0.01 | -0.01 | 0.67 | 0.65 | 0.67 | 0.00 | -0.01 | -0.01 | 0.549 | 0.601 | 100.58 | 20.5 |
| 17.0 | -0.01 | 0.01 | -0.04 | 0.00 | 0.00 | -0.02 | 0.60 | 0.59 | 0.54 | -0.01 | 0.00 | 0.00 | 0.532 | 0.542 | 93.42 | 19.5 |
| 17.5 | 0.04 | 0.08 | 0.02 | 0.01 | 0.00 | -0.01 | 0.52 | 0.53 | 0.49 | 0.00 | -0.01 | -0.01 | 0.532 | 0.484 | 85.88 | 17.6 |
| 18.0 | 0.11 | 0.11 | 0.09 | 0.00 | 0.00 | -0.01 | 0.49 | 0.51 | 0.44 | 0.00 | 0.00 | -0.01 | 0.545 | 0.441 | 80.51 | 15.6 |
| 18.5 | 0.15 | 0.15 | 0.15 | 0.00 | -0.01 | -0.01 | 0.42 | 0.43 | 0.40 | 0.01 | 0.00 | -0.02 | 0.545 | 0.382 | 71.65 | 14.0 |
| 19.0 | 0.20 | 0.21 | 0.20 | 0.00 | -0.01 | 0.01 | 0.40 | 0.41 | 0.36 | 0.00 | 0.00 | -0.01 | 0.567 | 0.342 | 65.93 | 11.9 |
| 19.5 | 0.27 | 0.28 | 0.26 | 0.00 | -0.01 | 0.00 | 0.38 | 0.38 | 0.34 | 0.00 | -0.01 | -0.01 | 0.602 | 0.305 | 60.23 | 9.5 |
| 20.0 | 0.31 | 0.32 | 0.30 | 0.00 | 0.00 | 0.00 | 0.39 | 0.39 | 0.37 | 0.00 | 0.00 | 0.00 | 0.631 | 0.303 | 61.38 | 8.3 |
| 20.5 | 0.26 | 0.30 | 0.31 | 0.00 | 0.00 | 0.00 | 0.40 | 0.47 | 0.39 | 0.00 | 0.00 | 0.00 | 0.632 | 0.330 | 68.49 | 8.8 |
| 21.0 | 0.28 | 0.26 | 0.26 | 0.00 | 0.00 | 0.00 | 0.35 | 0.36 | 0.32 | 0.00 | 0.00 | -0.01 | 0.591 | 0.289 | 61.49 | 9.6 |
| 21.5 | 0.32 | 0.32 | 0.33 | 0.00 | 0.00 | 0.00 | 0.29 | 0.30 | 0.27 | 0.01 | 0.00 | 0.00 | 0.615 | 0.234 | 50.96 | 7.6 |
| 22.0 | 0.36 | 0.36 | 0.37 | 0.00 | 0.00 | 0.00 | 0.30 | 0.29 | 0.27 | 0.00 | 0.00 | 0.00 | 0.643 | 0.221 | 49.29 | 6.4 |
| 22.5 | 0.36 | 0.36 | 0.39 | 0.00 | 0.00 | 0.01 | 0.29 | 0.29 | 0.27 | 0.00 | 0.00 | 0.00 | 0.647 | 0.218 | 49.79 | 6.3 |
| 23.0 | 0.37 | 0.38 | 0.39 | 0.00 | 0.00 | 0.00 | 0.26 | 0.27 | 0.25 | 0.00 | 0.00 | 0.00 | 0.647 | 0.201 | 46.95 | 6.0 |
| 23.5 | 0.39 | 0.39 | 0.40 | 0.00 | 0.00 | 0.00 | 0.23 | 0.26 | 0.23 | 0.00 | 0.00 | 0.00 | 0.654 | 0.183 | 43.63 | 5.5 |
| 24.0 | 0.41 | 0.39 | 0.41 | 0.00 | 0.00 | 0.00 | 0.22 | 0.23 | 0.21 | 0.00 | 0.00 | 0.00 | 0.657 | 0.168 | 40.87 | 5.2 |

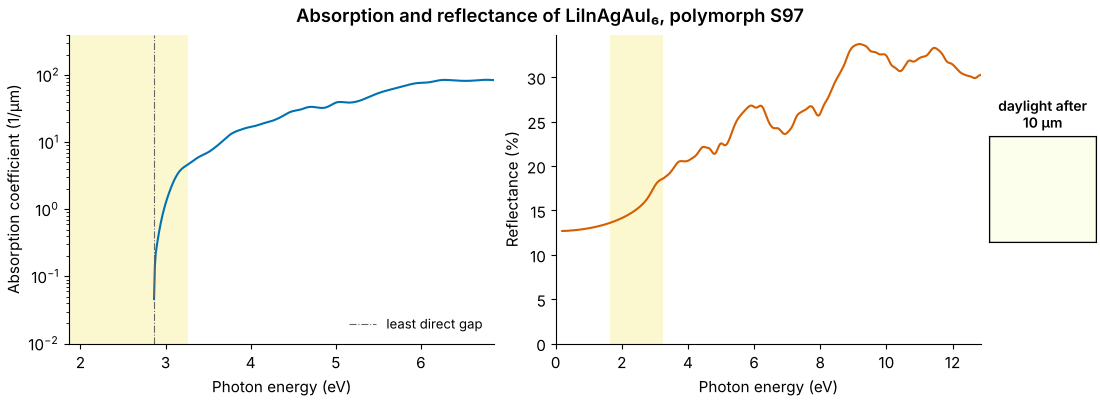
The absorption coefficient of the mean permittivity (left), and the reflectance face on as a mean over polarisations, smoothed by 0.05 eV (middle), moved up by 0.61 eV to HSE06's gap. Yellow marks the visible range. The square is the colour of daylight after 10 µm of the crystal, with no loss to reflection.

Daylight that has passed 10 µm of the crystal has the CIELAB coordinates L* 100, a* -6, b* 10, which is pale yellow-green. With no shift it has L* 81, a* 34, b* 138, which is yellow. Daylight and the eye are the CIE's standards, D65 and the observer of 1931.

These are the most prominent peaks of the mean ε₂ between bands below 13 eV, after smoothing by 0.1 eV. The shares are those of the transitions within 0.25 eV of each, by the shells on which they start and end.

| Energy (eV) | ε₂ | Largest shares |
| --- | --- | --- |
| 5.94 | 5.94 | I p → I p 18% and I p → In p 10% |
| 8.46 | 5.39 | I p → I d 21%, I p → I p 13% and I p → In p 9% |

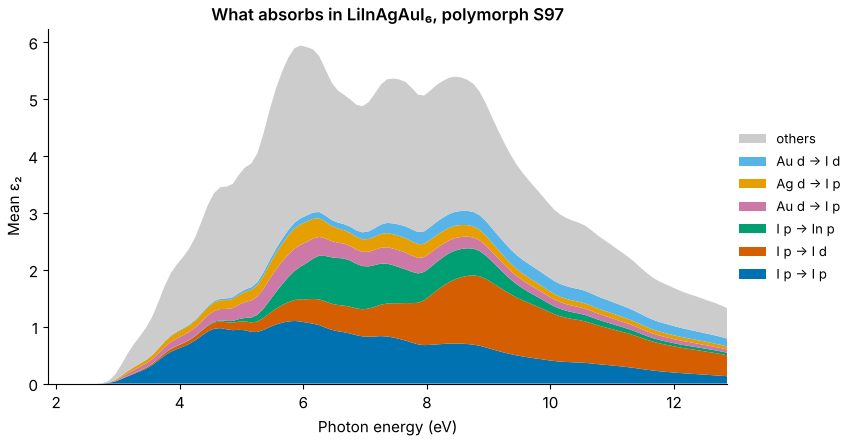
The mean ε₂, moved up by 0.61 eV to HSE06's gap, smoothed by 0.1 eV and split by the shells on which its transitions start and end. The shares are those at the coarser mesh's points, by the states' weights in the atoms' spheres.

#### Energy loss and films

A fast electron loses energy in proportion to −Im(1/ε), which peaks at a plasmon, where ε₁ passes through zero. A peak at which ε₁ stays far from zero comes from transitions between bands, and the main plasmon can lie above the range shown. Local fields, which are left out, move such peaks, and transitions above 30 eV count here only by their static part.

A free-standing film of thickness d passes the share |(1 − r²) e^(iδ) / (1 − r² e^(2iδ))|² of the light, with r = (√ε − 1)/(√ε + 1) and δ = 2π √ε d/λ. The table gives it in %, for the mean permittivity.

| Wavelength (nm) | 50 nm | 200 nm | 1000 nm |
| --- | --- | --- | --- |
| 193 | 1.2 | 0.0 | 0.0 |
| 248 | 9.8 | 0.0 | 0.0 |
| 355 | 44.7 | 17.5 | 0.1 |
| 405 | 47.9 | 35.6 | 8.5 |
| 486 | 53.9 | 90.7 | 54.5 |
| 589 | 59.9 | 56.2 | 56.4 |
| 656 | 63.8 | 63.6 | 65.4 |
| 1064 | 80.6 | 81.0 | 99.9 |
| 1550 | 89.5 | 60.1 | 72.9 |
| 2500 | 95.6 | 66.2 | 68.4 |

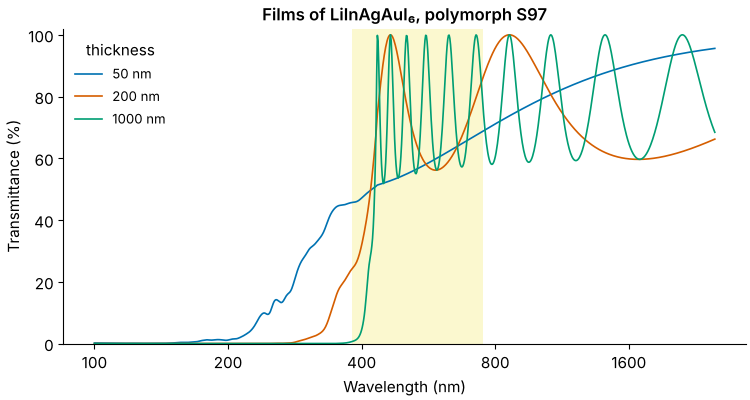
The transmittance of free-standing films of fine grains, with their interference fringes, moved up by 0.61 eV to HSE06's gap. Yellow marks the visible range.

#### Refractive index

Under the gap the principal indices are the roots of the tensor's eigenvalues, and the birefringence is the greatest less the least. The lattice's part, which lowers the index in the infrared, is left out.

| Wavelength (nm) | Least | Middle | Greatest | Mean | Birefringence |
| --- | --- | --- | --- | --- | --- |
| 486 | 2.251 | 2.284 | 2.347 | 2.294 | 0.096 |
| 589 | 2.176 | 2.210 | 2.267 | 2.218 | 0.091 |
| 656 | 2.151 | 2.185 | 2.240 | 2.192 | 0.089 |
| 1064 | 2.096 | 2.129 | 2.180 | 2.135 | 0.084 |
| 1550 | 2.081 | 2.113 | 2.163 | 2.119 | 0.082 |
| 2500 | 2.072 | 2.105 | 2.154 | 2.110 | 0.081 |
| 5000 | 2.069 | 2.101 | 2.150 | 2.106 | 0.081 |

The Abbe number is (n₅₈₉ − 1)/(n₄₈₆ − n₆₅₆) = 1.2176/0.10179 = 12. Infrared phonons and excitons, which are missing, would both lower it.

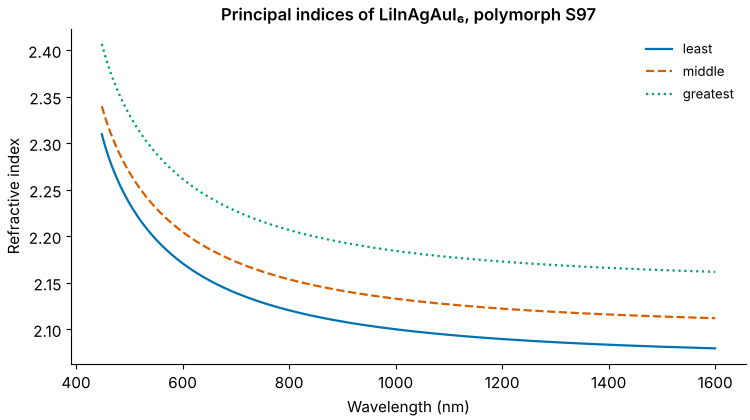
The three principal refractive indices where the crystal doesn't absorb by direct transitions, moved up by 0.61 eV to HSE06's gap. The lattice's part is left out.

Up to 2.15 eV the mean permittivity fits Sellmeier's form n² = 2.4968 + 1.9355 λ²/(λ² − 0.06970), with λ in µm, and misses by 2.5e-04 as a root mean square. From it come the group index, n − λ dn/dλ, and the dispersion of the group velocity, λ³/(2πc²) d²n/dλ². The lattice's part, which turns the dispersion negative in the infrared, is left out.

| Wavelength (nm) | Index | Group index | Dispersion (fs²/mm) |
| --- | --- | --- | --- |
| 589 | 2.218 | 2.492 | 1112 |
| 656 | 2.192 | 2.396 | 870 |
| 1064 | 2.135 | 2.199 | 386 |
| 1550 | 2.119 | 2.147 | 240 |
| 2500 | 2.110 | 2.121 | 141 |

#### Excitons

The gap is indirect, so this is the exciton between the two band edges, and not the one that light makes directly. The band structure's run gave the edges' curvatures along x, y and z, as inverse masses in units of the free electron's: 0.798, 0.136, 0.420 for holes and 2.016, 1.680, 1.344 for electrons. Their means are 0.451 and 1.680, so the reduced mass is μ = 1/(0.451 + 1.680) = 0.469. With the electronic permittivity ε = 4.43, the hydrogen model binds an exciton by 13.606 eV × μ/ε² = 325 meV, at a radius of 0.529 Å × ε/μ = 5.0 Å. That radius is under 8 Å, the least at which the model is trusted here, so the number only says that the exciton is tightly bound.

#### As a solar absorber

A film of thickness d with a mirror behind it absorbs the share 1 − exp(−2αd) of each energy in the standard spectrum AM1.5G (ASTM G173, 1000 W/m²), which gives its short-circuit current J. Its dark current is taken as the emission of a perfect absorber with its gap of 2.6821 eV, without spin–orbit coupling, at 300 K: J₀ = 2πq (kT)³ (x² + 2x + 2) exp(−x)/(h³c²) = 2.63e-39 mA/cm², with q the electron's charge and x the gap over kT. So a weak edge lowers the current, and isn't allowed to raise the open-circuit voltage, V = kT ln(J/J₀ + 1)/q. The efficiency is the greatest power on the diode's curve, J × V × the fill factor, over the sunlight's. All the sunlight above the gap would give 4.2 mA/cm² and 9.2%, which is Shockley and Queisser's limit. Defects, reflection and transport are left out.

| Thickness (nm) | J (mA/cm²) | Share of the light above the gap (%) | V (V) | Fill factor | Efficiency (%) |
| --- | --- | --- | --- | --- | --- |
| 50 | 0.76 | 18 | 2.289 | 0.939 | 1.6 |
| 100 | 1.18 | 28 | 2.301 | 0.939 | 2.5 |
| 200 | 1.61 | 39 | 2.309 | 0.939 | 3.5 |
| 500 | 2.08 | 50 | 2.315 | 0.939 | 4.5 |
| 1000 | 2.33 | 56 | 2.318 | 0.939 | 5.1 |
| 2000 | 2.49 | 60 | 2.320 | 0.939 | 5.4 |
| 5000 | 2.60 | 62 | 2.321 | 0.939 | 5.7 |

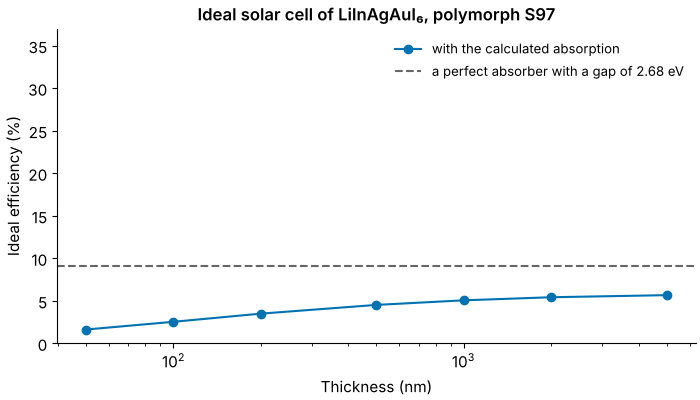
An ideal solar cell's efficiency against the film's thickness, with two passes of the light and a perfect absorber's dark current.

#### Error bars

Each value was found again from the coarser mesh's spectrum, and with the gap raised by its own error bar. Its error bar is the root of the sum of the two changes' squares. That covers the sampling of the Brillouin zone alone, and not along a₃, where both meshes have the same count. The last column has each value with r²SCAN+rVV10's own gap, and so shows how much it hangs on the functional. Neither covers excitons, local fields or the lattice's motion.

|  | Finer mesh | Coarser mesh | Gap raised by its error bar | ± | With no shift |
| --- | --- | --- | --- | --- | --- |
| Mean electronic permittivity after the shift | 4.432 | 4.420 | 4.431 | 0.012 | 4.782 |
| Least principal permittivity | 4.274 | 4.262 | 4.273 | 0.012 | 4.603 |
| Greatest principal permittivity | 4.615 | 4.611 | 4.614 | 0.004 | 4.990 |
| Mean index at 589 nm | 2.2176 | 2.2127 | 2.2174 | 0.0049 | 2.3720 |
| Birefringence at 589 nm without local fields | 0.0911 | 0.0946 | 0.0911 | 0.0035 | 0.0999 |
| Abbe number | 12.0 | 12.3 | 12.0 | 0.3 | – |
| Energy at which absorption first reaches 1 per µm (eV) | 2.981 | 3.040 | 2.982 | 0.059 | 2.398 |
| Absorption 0.5 eV above the least direct gap (1/µm) | 5.74 | 4.84 | 5.75 | 0.90 | 4.66 |
| Absorption 1 eV above the least direct gap (1/µm) | 15.08 | 15.45 | 15.08 | 0.38 | 12.59 |
| Ideal solar efficiency of a 500 nm film (%) | 4.52 | 4.15 | 4.51 | 0.38 | 12.73 |
| Ideal solar efficiency of a 2 µm film (%) | 5.42 | 5.34 | 5.41 | 0.08 | 14.79 |
| Solar limit of a perfect absorber with the same gap (%) | 9.15 | 9.15 | 9.13 | 0.02 | 21.21 |
| Reflectance at 589 nm (%) | 14.32 | 14.25 | 14.32 | 0.07 | 16.55 |

The error bar of HSE06's gaps is the 0.0012 eV between its two meshes, and covers the mesh alone.

#### Limits

The least gap is 0.18 eV under the least direct one, and absorption between the two, which needs a phonon, is left out.

The shift rests on HSE06. Another hybrid can give another gap, which the error bars don't cover.

The exciton's radius is too small for the hydrogen model, so its binding is only a rough size.

Local fields differ between the axes, so they can change the birefringence by far more than its error bar here. A self-consistent response to a field includes them, and this spectrum doesn't.

Gaussians at a few k-points give the absorption just above the edge as separate bumps, and what they spill under the least direct gap is cut from ε₂ but kept in ε₁. So the onset and any thin film's efficiency are rough.



Further known sources of error: the limited number of empty bands.
